# Simulated properties of Na4MnSiPt2Pb4CSeF36, polymorph S72

The nominal charges in Na4MnSiPt2Pb4CSeF36 are Na +1, Mn +4, Si +4, Pt +4, Pb +2, C +4, Se +4 and F -1. A structure search gave the polymorphs and their orderings their names. “The learned potential” is the interatomic potential of that search. Our DFT code, like VASP, is a plane-wave DFT code. r²SCAN+EpsX is a hybrid whose share of exact exchange is set by the crystal's calculated ε∞. These logs supplement a report on the compound, whose other calculations supply the inputs that aren't derived here.

S72, an ordered state, as relaxed in r²SCAN+rVV10 with no U, in fractional coordinates:
P1; a 7.790, b 10.277, c 10.315, α 81.4, β 69.4, γ 68.9
Na 0.766 0.653 0.850
Na 0.257 0.352 0.150
Na 0.012 0.003 0.016
Na 0.524 0.506 0.499
Mn 0.031 0.496 0.502
Si 0.522 0.001 0.000
Pt 0.756 0.398 0.109
Pt 0.264 0.605 0.897
Pb 0.750 0.235 0.790
Pb 0.323 0.735 0.196
Pb 0.220 0.294 0.771
Pb 0.787 0.733 0.270
C 0.184 0.938 0.523
Se 0.630 0.135 0.455
F 0.582 0.885 0.128
F 0.965 0.368 0.637
F 0.467 0.118 0.870
F 0.095 0.624 0.369
F 0.100 0.846 0.524
F 0.473 0.462 0.165
F 0.317 0.885 0.584
F 0.039 0.332 0.053
F 0.077 0.557 0.847
F 0.884 0.096 0.376
F 0.451 0.656 0.945
F 0.686 0.022 0.586
F 0.608 0.278 0.588
F 0.003 0.861 0.195
F 0.479 0.692 0.364
F 0.045 0.145 0.834
F 0.809 0.538 0.461
F 0.741 0.029 0.952
F 0.307 0.974 0.045
F 0.252 0.456 0.543
F 0.730 0.385 0.302
F 0.907 0.629 0.627
F 0.626 0.873 0.888
F 0.761 0.208 0.117
F 0.117 0.799 0.889
F 0.423 0.132 0.109
F 0.151 0.362 0.376
F 0.420 0.604 0.705
F 0.786 0.414 0.909
F 0.047 0.051 0.591
F 0.741 0.595 0.095
F 0.261 0.978 0.393
F 0.407 0.402 0.910
F 0.365 0.149 0.572
F 0.119 0.592 0.096
F 0.633 0.990 0.377
Na has 6 F at 2.16–2.46 Å; Mn has 6 F at 1.78–1.84 Å; Si has 6 F at 1.66–1.73 Å; Pt has 6 F at 1.92–1.98 Å; Pb has 6 to 8 F at 2.28–2.80 Å (uncounted ones from 2.77); Se has 4 F at 1.71–1.95 Å; C has 4 F at 1.31–1.34 Å.
By those neighbours, no two Na share an anion; no two Mn share an anion; no two Si share an anion; no two Pt share an anion; the Pb polyhedra share corners and edges with one another and form chains; no two Se share an anion; no two C share an anion. All the bonds between cations and anions together form a three-dimensional network.

A calculation below may use another cell or other axes, or relax the structure again.

## Magnetism of Na4MnSiPt2Pb4CSeF36, polymorph S72

These runs look for the magnetic ground state. They fix a Hubbard U, try several fillings of the open shells, and go on to compare spin orders where there are any to compare.

Starting structure, polymorph S72 (state S78), as r²SCAN+rVV10 relaxed it
atoms  volume (Å³ an atom)
50     14.402

Our DFT code, linear response in r²SCAN+U, polymorph S72, in a first state, with U in = Mn 4.0 eV, Pt 4.0 eV, cell repeated 1×1×1
Crystal: 50 atoms, lattice volume = 720.109 Å³
Mn (atom 42 and its equivalents): n₀ = 4.7002, χ₀ = -0.2697 eV⁻¹, χ = -0.1086 eV⁻¹, U = 5.501 eV
Pt (atom 44 and its equivalents): n₀ = 7.6445, χ₀ = -0.1862 eV⁻¹, χ = -0.1147 eV⁻¹, U = 3.345 eV
Pt (atom 45 and its equivalents): n₀ = 7.6388, χ₀ = -0.1861 eV⁻¹, χ = -0.1148 eV⁻¹, U = 3.338 eV

Our DFT code, linear response in r²SCAN+U, polymorph S72, in the lowest state of the search below, with U in = Mn 5.5 eV, Pt 3.34 eV, cell repeated 1×1×1
Crystal: 50 atoms, lattice volume = 720.109 Å³
Mn (atom 42 and its equivalents): n₀ = 4.6679, χ₀ = -0.2590 eV⁻¹, χ = -0.1056 eV⁻¹, U = 5.605 eV
Pt (atom 44 and its equivalents): n₀ = 7.6476, χ₀ = -0.1866 eV⁻¹, χ = -0.1152 eV⁻¹, U = 3.324 eV
Pt (atom 45 and its equivalents): n₀ = 7.6419, χ₀ = -0.1866 eV⁻¹, χ = -0.1152 eV⁻¹, U = 3.317 eV

U by element, polymorph S72. The U used comes from the state before the last search, as the mean over that element's sites, and the last column is how far it moves when recalculated in that search's lowest state
element  U used (eV)  from             change (eV)
Mn       5.5          linear response  0.11
Pt       3.34         linear response  -0.02

Occupation-matrix control in r²SCAN+U, polymorph S72, Mn with 3 electrons: 12 of 12 starts converged, and the lowest 10 end within 1 meV an ion of each other
above lowest (eV an ion)  gap (eV)  moments (μB)
0.0000                    1.98      Mn +2.63 Pt +0.00,+0.00

Occupation-matrix control in r²SCAN+U, polymorph S72, Pt with 6 electrons: 9 of 9 starts converged, and the lowest 9 end within 1 meV an ion of each other
above lowest (eV an ion)  gap (eV)  moments (μB)
0.0000                    1.98      Mn +2.63 Pt +0.00,+0.00

U-ramping in r²SCAN+U, polymorph S72
share of U  E (eV)         gap (eV)
0           -118152.30029  2.274
0.1         -118151.59637  2.277
0.2         -118150.89615  2.268
0.4         -118149.50704  2.226
0.6         -118148.13353  2.165
0.8         -118146.77628  2.082
1           -118145.43601  1.984

The routes to the ground state at that U, polymorph S72. Each is named for its start, which the run is free to leave. The fillings tried have the nominal charge's count of electrons, or one within an electron of it. Where none of them beat the state that the search began with, an element's lowest filling is that state's
route                          E (eV)         gap (eV)  moments (μB)
lowest of all                  -118145.43602  1.981     Mn +2.63 Pt +0.00,+0.00
each element's lowest filling  -118145.43601  1.984     Mn +2.63 Pt +0.00,+0.00
Our code's search              -118145.43602  1.981     Mn +2.63 Pt +0.00,+0.00
U-ramping                      -118145.43601  1.984     Mn +2.63 Pt +0.00,+0.00

The state that goes on, after relaxation of the cell and atoms in r²SCAN+U+D4, polymorph S72
state      atoms  volume (Å³ an atom)  space group  E (eV)         gap (eV)  moments (μB)
filling 1  50     14.666               P1           -118147.75793  1.834     Mn +2.67 Pt +0.00,+0.00

The primitive cell to which the supercells and wavevectors below refer, and its spins, polymorph S72
a =   7.8259  -0.0163  -0.0120  (Å; length 7.826)
b =   3.7012   9.5863  -0.0444  (Å; length 10.276)
c =   3.7121   0.2910   9.7594  (Å; length 10.446)
element  fractional position   moment (μB)
Mn       0.4773 0.0023 0.9991  +2.67

Collinear spin orders in r²SCAN+U, polymorph S72: the lowest 7 of 7, each against parallel spins in its own supercell (rows of the matrix on the primitive cell)
supercell    spins  above parallel (meV a primitive cell)  gap (eV)
200/010/001  ud     -0.044                                 1.86
101/011/002  ud     -0.044                                 1.86
110/020/001  ud     -0.042                                 1.86
101/010/002  ud     -0.042                                 1.86
100/020/001  ud     -0.005                                 1.84
100/010/002  ud     -0.001                                 1.84
100/011/002  ud     0.000                                  1.84

The order that is called the lowest from here on, polymorph S72
ud in 101/010/002
It lies 0.002 meV a primitive cell above ud in 200/010/001, and is taken because a near-tie goes to the earlier supercell in a fixed list, and to parallel spins.

Heisenberg fit, E = −Σ J s·s′ over pairs of unit spins within 12.52 Å, polymorph S72: 7 orders, rms energy 0.033 meV, rms miss of an order that is left out 0.004 meV
pair   distance (Å)  pairs a cell  J (meV)  error (meV)
Mn–Mn  7.83–7.83     1             -0.021   0.001
Mn–Mn  10.28–10.28   1             -0.001   0.001
Mn–Mn  10.45–10.45   2             -0.000   0.000
Mn–Mn  10.61–10.61   1             0.000    0.001

Our DFT code, HSE06, polymorph S72, the lowest order, run in supercell 101/010/002
Crystal: 100 atoms, lattice volume = 1466.551 Å³
Magnetization: 0.0000 μB (419.0000 up, 419.0000 down)
Absolute magnetization: 6.7404 μB (∫|ρ↑−ρ↓|, with the PAW one-centre terms)
E sigma→0 (E₀):  -235994.269376 eV

Our DFT code, HSE06, polymorph S72, a rival (uu in 101/010/002), run in supercell 101/010/002
Crystal: 100 atoms, lattice volume = 1466.551 Å³
Magnetization: 6.0000 μB (422.0000 up, 416.0000 down)
Absolute magnetization: 6.7412 μB (∫|ρ↑−ρ↓|, with the PAW one-centre terms)
E sigma→0 (E₀):  -235994.269359 eV

That rival above the lowest order, polymorph S72. It is the closest among the orders that fit one supercell with the lowest, kept their moments before the hybrid and differ from it in the fitted pairs' alignments. The hybrid's difference is rounded to a hundredth of a meV
functional  meV a primitive cell
r²SCAN+U    0.042
HSE06       0.010
other orders that lie below that rival in r²SCAN+U and weren't run in HSE06: 5, the nearest within 0.000 meV of the lowest

No Monte Carlo for polymorph S72, as the fit doesn't determine the couplings: the orders' rms energy is under a tenth of a meV
range of the orders' energies, a spin, over k_B (K): 0.512

The lowest order after its own relaxation in r²SCAN+U+D4, polymorph S72. A supercell has its own k-mesh, so this energy doesn't compare with the primitive cell's
state         atoms  volume (Å³ an atom)  space group  E (eV)         gap (eV)  moments (μB)
lowest order  100    14.666               P1           -236295.51635  1.86      Mn +2.67,-2.67 Pt -0.00,-0.00,+0.00,+0.00



Our DFT code, the lowest of the runs with spin–orbit coupling, polymorph S72. Fully relativistic potentials give this energy a zero of its own.
r²SCAN+U gives a shell that isn't half full too little orbital moment, in an f shell by several times, so its orbital and total moments here are unreliable
Magnetization: |M| = 0.0000 μB,  M = (-0.0000, -0.0000, +0.0000) μB
E sigma→0 (E₀):  -235909.329056 eV
--- Hubbard shell moments (per corrected site; Tr N in electrons; μ in μ_B) ---
  shell 0 (Mn): Tr N=4.6641  μ_S=(+2.8204, +1.0317, -0.5499)  μ_L=(-0.0166, -0.0062, +0.0021)  μ=(+2.8038, +1.0255, -0.5478)
  shell 1 (Pt): Tr N=7.6099  μ_S=(-0.0000, -0.0000, -0.0000)  μ_L=(-0.0000, -0.0000, -0.0000)  μ=(-0.0001, -0.0001, -0.0000)
  shell 2 (Pt): Tr N=7.6043  μ_S=(+0.0000, +0.0000, +0.0001)  μ_L=(+0.0000, +0.0000, +0.0001)  μ=(+0.0000, +0.0001, +0.0002)
  shell 3 (Mn): Tr N=4.6641  μ_S=(-2.8204, -1.0317, +0.5499)  μ_L=(+0.0166, +0.0062, -0.0021)  μ=(-2.8038, -1.0255, +0.5478)
  shell 4 (Pt): Tr N=7.6099  μ_S=(+0.0000, +0.0000, +0.0000)  μ_L=(+0.0000, +0.0000, +0.0000)  μ=(+0.0001, +0.0001, +0.0000)
  (the other shells' lines are left out)

Our DFT code, high-frequency dielectric tensor by linear response in HSE06, polymorph S72, and the hybrid's share of exact exchange
  2.386    0.003    0.008
  0.003    2.318    0.032
  0.008    0.032    2.327
3 / trace = 3 / 7.031 = 0.427
Our DFT code warned that the k-mesh looks too coarse for this response.

On the structure relaxed in r2SCAN+EpsX+D4, polymorph S72 (100 atoms, P1, 14.303 Å³ an atom). The gaps are between the points of a coarse k-mesh, and so are upper limits
method and order                E (eV)         gap (eV)  net moment (μB)  moments (μB)
r2SCAN+EpsX+D4, lowest order    -236184.49327  6.3       0.0              Mn +2.54,-2.54 Pt -0.00,+0.00,+0.00,-0.00
r2SCAN+EpsX+D4, parallel spins  -236184.49326  6.29      6.0              Mn +2.54,+2.54 Pt +0.00,+0.00,+0.00,+0.00
HSE06+D4, lowest order          -236003.50257  3.723     0.0              Mn +2.45,-2.45 Pt -0.00,+0.00,+0.00,-0.00

The lowest order's own cell after that relaxation, and its moments over 0.3 μB, polymorph S72
a =   3.6879   9.5346  -0.0221  (Å; length 10.223)
b =  -4.0690   0.3162   9.6544  (Å; length 10.482)
c =  11.4654   0.3075   9.6523  (Å; length 14.991)
element  fractional position   moment (μB)
Mn       0.0012 0.2598 0.7388  +2.54
Mn       0.0012 0.7598 0.2388  -2.54

### Limits

An order is the lowest only among the collinear ones that were tried, and on the one state of the open shells that they started from. Any temperature is for classical spins with fitted couplings. For an open f shell that isn't half filled, those leave out the shell's large anisotropy, and the temperature is no prediction.

## Thermal expansion and heat capacity of polymorph S72

The phonons here are calculated in the learned interatomic potential that was used for the structure search.

A harmonic crystal doesn't expand. A real one does because its frequencies change with strain, so that straining it can lower the phonons' free energy at the cost of some elastic energy. Two routes are taken. The first expands to first order about the static structure, which gives every direction. The second finds the least of the free energy over several volumes, which also gives the bulk modulus against temperature, but it keeps the static shape of the cell at each volume. Neither includes the change of frequency that the phonons' own amplitudes bring.

### Polymorph S72

The structure (P1, 50 atoms) was taken from DFT and relaxed again in the learned potential, since phonons need a structure at rest in the forces that are used. Its volume went from 14.417 to 14.533 Å³ per atom, a change of 0.8%, and the furthest that an atom moved within the cell was 0.091 Å. The conventional cell is then a = 7.799, b = 10.307 and c = 10.365 Å, with α = 80.9°, β = 69.4° and γ = 68.8°.

The force constants come from moving each of the 50 atoms of the primitive cell by ±0.02 Å along three axes, in a supercell of 3000 atoms whose shortest repeat is 38.0 Å. On a mesh of 8×6×6 wave vectors, which avoids Γ, the frequencies reach 39.62 THz and average 9.14 THz. As interpolated, the lowest is imaginary, at 0.15i THz, and the 0.00% of the modes that are imaginary or under 0.1 THz are left out of every sum.



The mesh's modes are spread as follows, per atom of the crystal. Each mode is divided among the elements by their shares of its kinetic energy.

| Frequency (THz) | All | C | F | Na | Si | Mn | Se | Pt | Pb |
| --- | --- | --- | --- | --- | --- | --- | --- | --- | --- |
| 0.00 to 1.32 | 0.1653 | 0.0026 | 0.0730 | 0.0035 | 0.0009 | 0.0023 | 0.0085 | 0.0210 | 0.0535 |
| 1.32 to 2.64 | 0.4569 | 0.0042 | 0.2453 | 0.0141 | 0.0049 | 0.0077 | 0.0121 | 0.0435 | 0.1251 |
| 2.64 to 3.96 | 0.3224 | 0.0011 | 0.2243 | 0.0241 | 0.0037 | 0.0066 | 0.0058 | 0.0125 | 0.0443 |
| 3.96 to 5.28 | 0.1686 | 0.0002 | 0.0926 | 0.0617 | 0.0007 | 0.0007 | 0.0035 | 0.0024 | 0.0068 |
| 5.28 to 6.60 | 0.2119 | 0.0001 | 0.1385 | 0.0662 | 0.0005 | 0.0013 | 0.0008 | 0.0018 | 0.0027 |
| 6.60 to 7.92 | 0.3111 | 0.0000 | 0.2563 | 0.0457 | 0.0003 | 0.0006 | 0.0014 | 0.0029 | 0.0039 |
| 7.92 to 9.25 | 0.2912 | 0.0000 | 0.2599 | 0.0132 | 0.0002 | 0.0005 | 0.0038 | 0.0124 | 0.0014 |
| 9.25 to 10.57 | 0.1324 | 0.0000 | 0.1095 | 0.0076 | 0.0002 | 0.0091 | 0.0044 | 0.0007 | 0.0010 |
| 10.57 to 11.89 | 0.0874 | 0.0000 | 0.0757 | 0.0024 | 0.0002 | 0.0041 | 0.0043 | 0.0001 | 0.0007 |
| 11.89 to 13.21 | 0.0726 | 0.0000 | 0.0678 | 0.0004 | 0.0001 | 0.0001 | 0.0041 | 0.0000 | 0.0001 |
| 13.21 to 14.53 | 0.1000 | 0.0000 | 0.0915 | 0.0005 | 0.0077 | 0.0001 | 0.0001 | 0.0001 | 0.0001 |
| 14.53 to 15.85 | 0.0600 | 0.0000 | 0.0553 | 0.0001 | 0.0038 | 0.0004 | 0.0000 | 0.0003 | 0.0001 |
| 15.85 to 17.17 | 0.1047 | 0.0000 | 0.0937 | 0.0001 | 0.0001 | 0.0023 | 0.0004 | 0.0080 | 0.0000 |
| 17.17 to 18.49 | 0.1350 | 0.0000 | 0.1166 | 0.0002 | 0.0005 | 0.0070 | 0.0032 | 0.0074 | 0.0001 |
| 18.49 to 19.81 | 0.1803 | 0.0047 | 0.1555 | 0.0001 | 0.0020 | 0.0078 | 0.0034 | 0.0067 | 0.0001 |
| 19.81 to 21.13 | 0.0600 | 0.0000 | 0.0393 | 0.0001 | 0.0108 | 0.0092 | 0.0003 | 0.0002 | 0.0001 |
| 21.13 to 22.45 | 0.0400 | 0.0000 | 0.0241 | 0.0000 | 0.0117 | 0.0002 | 0.0039 | 0.0001 | 0.0000 |
| 25.09 to 26.42 | 0.0200 | 0.0000 | 0.0082 | 0.0000 | 0.0117 | 0.0000 | 0.0000 | 0.0000 | 0.0000 |
| 26.42 to 27.74 | 0.0200 | 0.0001 | 0.0199 | 0.0000 | 0.0000 | 0.0000 | 0.0000 | 0.0000 | 0.0000 |
| 36.98 to 38.30 | 0.0200 | 0.0159 | 0.0041 | 0.0000 | 0.0000 | 0.0000 | 0.0000 | 0.0000 | 0.0000 |
| 38.30 to 39.62 | 0.0400 | 0.0311 | 0.0089 | 0.0000 | 0.0000 | 0.0000 | 0.0000 | 0.0000 | 0.0000 |

#### Heat capacity and entropy

With x = hν/kT, a mode adds k·x²eˣ/(eˣ − 1)² to the heat capacity, k[x/(eˣ − 1) − ln(1 − e⁻ˣ)] to the entropy, and hν/2 + kT ln(1 − e⁻ˣ) to the free energy. These are averaged over the mesh, and given per atom. The mean square frequency is 140.13 THz², which corresponds to a Debye temperature of (h/k)·√(5⟨ν²⟩/3) = 733 K.

| T (K) | Free energy (meV) | Energy (meV) | Entropy (k) | Cv (k) | Cv (J/(g K)) |
| --- | --- | --- | --- | --- | --- |
| 0 | 56.69 | 56.69 | 0.0000 | 0.0000 | 0.0000 |
| 30 | 56.51 | 57.08 | 0.2201 | 0.4120 | 0.0790 |
| 40 | 56.26 | 57.51 | 0.3626 | 0.5828 | 0.1117 |
| 50 | 55.89 | 58.08 | 0.5092 | 0.7344 | 0.1408 |
| 75 | 54.40 | 60.03 | 0.8714 | 1.0648 | 0.2041 |
| 100 | 52.15 | 62.63 | 1.2169 | 1.3420 | 0.2572 |
| 125 | 49.17 | 65.78 | 1.5419 | 1.5728 | 0.3015 |
| 150 | 45.52 | 69.38 | 1.8463 | 1.7656 | 0.3384 |
| 200 | 36.35 | 77.67 | 2.3975 | 2.0640 | 0.3956 |
| 250 | 24.95 | 87.04 | 2.8822 | 2.2763 | 0.4363 |
| 300 | 11.59 | 97.20 | 3.3114 | 2.4290 | 0.4656 |
| 350 | −3.52 | 107.92 | 3.6947 | 2.5408 | 0.4870 |
| 400 | −20.19 | 119.05 | 4.0397 | 2.6243 | 0.5030 |
| 450 | −38.28 | 130.50 | 4.3526 | 2.6878 | 0.5152 |
| 500 | −57.66 | 142.19 | 4.6385 | 2.7371 | 0.5246 |
| 600 | −99.87 | 166.10 | 5.1442 | 2.8071 | 0.5381 |
| 700 | −146.12 | 190.51 | 5.5806 | 2.8531 | 0.5469 |
| 800 | −195.90 | 215.24 | 5.9637 | 2.8846 | 0.5529 |
| 900 | −248.78 | 240.20 | 6.3049 | 2.9072 | 0.5572 |
| 1000 | −304.46 | 265.32 | 6.6121 | 2.9238 | 0.5604 |

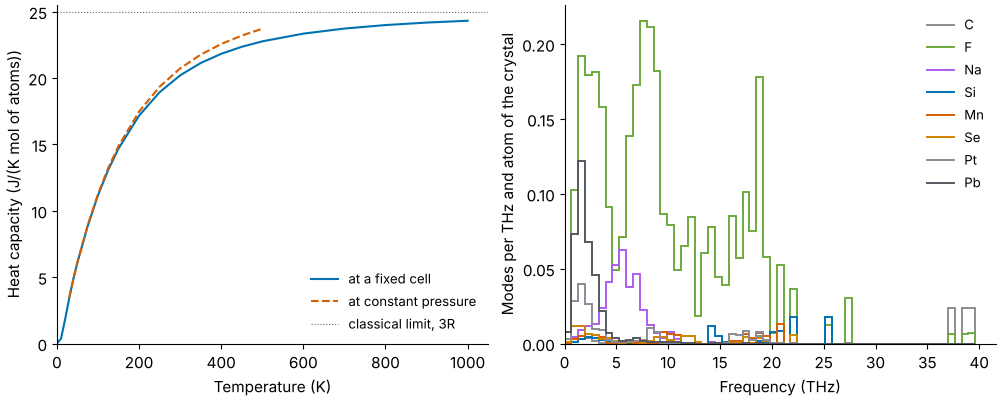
The lattice's heat capacity in S72 (left), and the density of the phonons from which it comes, divided among the elements by their shares of each mode's kinetic energy (right). The curve at constant pressure ends before the strain from warming passes 1.7% in the mean or 3% in one direction.

#### Stiffness

The cell was strained by ±0.6% in each of the six Voigt directions, with shears as engineering strains, and its atoms were relaxed each time. x, y and z are the Cartesian axes in which the conventional cell's unit vectors are a = (1.000, 0.000, 0.000), b = (0.361, 0.932, 0.000), c = (0.352, 0.032, 0.935). Stresses are in GPa, and positive in tension.

| Strain | xx | yy | zz | yz | xz | xy | Energy (meV/atom) | Largest shift (Å) |
| --- | --- | --- | --- | --- | --- | --- | --- | --- |
| +xx | 0.394 | 0.142 | 0.127 | −0.026 | 0.003 | 0.008 | 0.108 | 0.022 |
| −xx | −0.421 | −0.150 | −0.134 | 0.029 | −0.002 | −0.010 | 0.113 | 0.022 |
| +yy | 0.143 | 0.287 | 0.162 | −0.027 | −0.001 | −0.006 | 0.079 | 0.025 |
| −yy | −0.148 | −0.304 | −0.173 | 0.022 | 0.000 | 0.006 | 0.082 | 0.026 |
| +zz | 0.128 | 0.163 | 0.299 | −0.023 | 0.002 | 0.006 | 0.082 | 0.032 |
| −zz | −0.133 | −0.172 | −0.311 | 0.022 | −0.001 | −0.007 | 0.084 | 0.032 |
| +yz | −0.028 | −0.027 | −0.024 | 0.110 | −0.006 | −0.008 | 0.030 | 0.016 |
| −yz | 0.027 | 0.022 | 0.021 | −0.112 | 0.006 | 0.008 | 0.030 | 0.016 |
| +xz | 0.002 | −0.002 | 0.001 | −0.006 | 0.073 | −0.026 | 0.020 | 0.013 |
| −xz | −0.003 | −0.001 | −0.002 | 0.006 | −0.073 | 0.025 | 0.020 | 0.013 |
| +xy | 0.009 | −0.006 | 0.006 | −0.008 | −0.025 | 0.074 | 0.020 | 0.018 |
| −xy | −0.010 | 0.005 | −0.007 | 0.008 | 0.026 | −0.075 | 0.020 | 0.017 |

Each column of the stiffness is the difference between two such stresses over 0.012. So C₁₁ = (0.394 − (−0.421))/0.012 = 67.9 GPa. Making the matrix symmetric and giving it the relaxed structure's symmetry changes no entry by more than 0.1 GPa.

| C (GPa) | xx | yy | zz | yz | xz | xy |
| --- | --- | --- | --- | --- | --- | --- |
| xx | 67.9 | 24.3 | 21.8 | −4.6 | 0.4 | 1.5 |
| yy | 24.3 | 49.2 | 27.9 | −4.1 | −0.1 | −1.0 |
| zz | 21.8 | 27.9 | 50.8 | −3.8 | 0.3 | 1.1 |
| yz | −4.6 | −4.1 | −3.8 | 18.5 | −1.0 | −1.4 |
| xz | 0.4 | −0.1 | 0.3 | −1.0 | 12.2 | −4.3 |
| xy | 1.5 | −1.0 | 1.1 | −1.4 | −4.3 | 12.4 |

Its least eigenvalue is 7.6 GPa, so it resists every strain. Its inverse is the compliance S, and one over the sum of S's upper left nine entries is the static bulk modulus under even pressure, 33.9 GPa.

#### Grüneisen parameters

The force constants were calculated again in each of the twelve strained cells. A mode with eigenvector e and angular frequency ω then has γᵢ = −⟨e|∂D/∂εᵢ|e⟩/(2ω²) = −∂ln ω/∂εᵢ, where D is the dynamical matrix, and its volume parameter is the mean of γ along x, y and z. The optical modes at Γ are these. Modes within 0.005 THz share their mean. No separate long-range electric term is added to the phonons, so the splitting of longitudinal from transverse optical modes is missing at Γ and rough near it.

| Mode | THz | Mostly | γ xx | γ yy | γ zz | γ volume |
| --- | --- | --- | --- | --- | --- | --- |
| 4 | 0.97 | F 48% | 1.68 | 2.35 | 1.14 | 1.72 |
| 5 | 0.99 | F 66% | 2.34 | 2.81 | 3.47 | 2.87 |
| 6 | 1.01 | F 38% | 1.77 | 2.50 | 0.97 | 1.74 |
| 7 | 1.09 | F 59% | −1.35 | 0.48 | 1.22 | 0.12 |
| 8 | 1.13 | Pb 47% | 0.01 | 3.14 | 1.02 | 1.39 |
| 9 | 1.26 | Pb 73% | 1.10 | 4.78 | 3.25 | 3.04 |
| 10 | 1.31 | F 70% | −2.73 | 0.43 | 0.14 | −0.72 |
| 11 | 1.42 | F 50% | 1.23 | 1.31 | 1.10 | 1.21 |
| 12 | 1.44 | Pb 46% | −0.05 | 1.30 | 0.34 | 0.53 |
| 13 | 1.53 | Pb 51% | 0.62 | 0.08 | 0.02 | 0.24 |
| 14 | 1.61 | F 46% | 1.17 | 0.81 | 0.11 | 0.70 |
| 15 | 1.65 | F 46% | 1.15 | 1.79 | 2.51 | 1.82 |
| 16 | 1.66 | F 70% | −1.04 | −0.59 | −0.10 | −0.57 |
| 17 | 1.71 | F 69% | −0.18 | 2.15 | 1.06 | 1.01 |
| 18 | 1.77 | F 66% | −0.26 | 0.24 | 1.67 | 0.55 |
| 19 | 1.84 | Pb 50% | 2.19 | 0.82 | 1.97 | 1.66 |
| 20 | 1.88 | F 62% | 2.41 | 3.80 | 2.35 | 2.85 |
| 21 | 1.95 | F 52% | 2.20 | 2.58 | 2.28 | 2.35 |
| 22 | 1.99 | Pb 46% | 1.99 | 2.47 | 2.42 | 2.30 |
| 23 | 2.09 | F 56% | 2.55 | 1.40 | 2.03 | 1.99 |
| 24 | 2.11 | F 53% | 1.62 | 0.66 | −0.30 | 0.66 |
| 25 | 2.17 | F 53% | 1.64 | 1.97 | 2.17 | 1.93 |
| 26 | 2.27 | F 69% | 3.21 | 2.31 | 1.43 | 2.32 |
| 27 | 2.37 | F 56% | 0.86 | 1.42 | 1.42 | 1.23 |
| 28 | 2.45 | F 54% | 0.98 | 1.92 | 1.90 | 1.60 |
| 29 | 2.46 | F 59% | 2.03 | 1.73 | 2.24 | 2.00 |
| 30 | 2.53 | F 65% | 0.75 | 0.92 | 1.46 | 1.05 |
| 31 | 2.55 | F 66% | 1.57 | 1.08 | 1.57 | 1.41 |
| 32 | 2.67 | F 82% | 2.30 | 3.16 | 2.32 | 2.59 |
| 33 | 2.68 | F 51% | 2.47 | 1.30 | 1.14 | 1.63 |
| 34 | 2.78 | F 62% | 2.00 | 1.97 | 1.25 | 1.74 |
| 35 | 2.87 | F 80% | 1.32 | 2.13 | 1.58 | 1.68 |
| 36 | 2.92 | F 74% | 2.13 | 2.67 | 1.76 | 2.19 |
| 37 | 2.95 | F 61% | 2.63 | 2.86 | 2.03 | 2.51 |
| 38 | 3.04 | F 74% | 2.16 | 2.50 | 1.65 | 2.10 |
| 39 | 3.16 | F 66% | 1.16 | 1.86 | 1.31 | 1.44 |
| 40 | 3.29 | F 78% | 3.00 | 1.87 | 1.79 | 2.22 |
| 41 | 3.36 | F 67% | 2.30 | 2.21 | 1.91 | 2.14 |
| 42 | 3.46 | F 78% | 1.35 | 1.19 | 1.30 | 1.28 |
| 43 | 3.55 | F 71% | 1.01 | 1.28 | 1.53 | 1.27 |
| 44 | 3.64 | F 70% | 1.00 | 3.02 | 0.91 | 1.64 |
| 45 | 3.67 | F 69% | 1.76 | 1.67 | 2.49 | 1.97 |
| 46 | 3.71 | F 69% | 0.63 | 3.10 | 1.58 | 1.77 |
| 47 | 3.86 | F 81% | 2.29 | 1.50 | 1.83 | 1.87 |
| 48 | 4.01 | F 64% | 1.83 | 2.06 | 1.24 | 1.71 |
| 49 | 4.08 | F 65% | 2.67 | 1.69 | 1.19 | 1.85 |
| 50 | 4.22 | Na 50% | 5.25 | 1.55 | 1.23 | 2.68 |
| 51 | 4.37 | F 65% | 1.71 | 2.51 | 1.40 | 1.87 |
| 52 | 4.50 | F 70% | 0.07 | 3.06 | 0.19 | 1.10 |
| 53 | 4.57 | F 60% | 0.53 | 2.98 | 0.93 | 1.48 |
| 54 | 4.83 | Na 58% | 5.90 | 1.52 | 1.43 | 2.95 |
| 55 | 4.92 | Na 61% | 5.42 | 1.70 | 1.24 | 2.79 |
| 56 | 5.07 | F 59% | 4.54 | 1.31 | 0.70 | 2.19 |
| 57 | 5.26 | F 78% | 1.42 | 0.82 | 0.69 | 0.98 |
| 58 | 5.48 | Na 62% | 0.81 | 1.27 | 3.17 | 1.75 |
| 59 | 5.62 | Na 61% | 0.16 | 1.27 | 3.54 | 1.66 |
| 60 | 5.77 | F 83% | 0.54 | 0.44 | 0.48 | 0.49 |
| 61 | 5.83 | Na 77% | 0.06 | 2.09 | 2.49 | 1.54 |
| 62 | 5.99 | F 54% | 2.25 | 1.60 | 0.89 | 1.58 |
| 63 | 6.17 | F 95% | 0.41 | 0.34 | 0.35 | 0.37 |
| 64 | 6.34 | F 85% | 0.87 | 0.99 | 0.63 | 0.83 |
| 65 | 6.45 | F 91% | 0.42 | 0.93 | 0.44 | 0.60 |
| 66 | 6.54 | F 77% | 0.56 | 1.40 | 0.34 | 0.77 |
| 67 | 6.58 | F 77% | 0.34 | 1.31 | 0.62 | 0.76 |
| 68 | 6.61 | F 75% | 0.70 | 0.71 | 0.88 | 0.76 |
| 69 | 6.70 | F 91% | 0.07 | 0.30 | 0.29 | 0.22 |
| 70 | 6.89 | F 85% | 1.59 | 1.01 | 0.65 | 1.08 |
| 71 | 6.96 | F 67% | 0.89 | 0.90 | 0.83 | 0.87 |
| 72 | 7.04 | F 69% | 0.65 | 0.86 | 0.69 | 0.73 |
| 73 | 7.11 | F 68% | 1.89 | 0.91 | 0.88 | 1.23 |
| 74 | 7.21 | F 75% | 0.91 | 0.57 | 0.98 | 0.82 |
| 75 | 7.27 | F 77% | 0.58 | 1.01 | 0.59 | 0.73 |
| 76 | 7.36 | F 89% | 0.42 | 0.48 | 0.70 | 0.53 |
| 77 | 7.40 | F 94% | 0.61 | 0.44 | 0.59 | 0.55 |
| 78 | 7.66 | F 87% | 1.11 | 0.64 | 0.93 | 0.89 |
| 79 | 7.71 | F 93% | 0.92 | 0.59 | 0.75 | 0.75 |
| 80 | 7.76 | F 97% | 0.51 | 0.33 | 0.23 | 0.36 |
| 81 | 7.79 | F 82% | 1.19 | 0.68 | 0.76 | 0.88 |
| 82 | 7.87 | F 92% | 0.79 | 0.43 | 0.83 | 0.69 |
| 83 | 8.04 | F 82% | 0.32 | 0.27 | 0.22 | 0.27 |
| 84 | 8.07 | F 92% | 0.31 | 0.64 | 0.21 | 0.39 |
| 85 | 8.18 | F 93% | 0.28 | 0.76 | 0.46 | 0.50 |
| 86 | 8.23 | F 88% | 0.43 | 0.37 | 0.37 | 0.39 |
| 87 | 8.37 | F 85% | 0.41 | 0.96 | 0.59 | 0.65 |
| 88 | 8.38 | F 91% | 0.45 | 0.41 | 0.41 | 0.43 |
| 89 | 8.50 | F 87% | 0.48 | 0.86 | 0.64 | 0.66 |
| 90 | 8.53 | F 90% | 0.61 | 0.53 | 0.64 | 0.59 |
| 91 | 8.62 | F 90% | 0.48 | 0.55 | 0.54 | 0.52 |
| 92 | 8.71 | F 91% | 0.55 | 0.22 | 0.75 | 0.51 |
| 93 | 8.83 | F 87% | 0.94 | 0.41 | 0.42 | 0.59 |
| 94 | 8.88 | F 91% | 0.47 | 0.82 | 0.77 | 0.69 |
| 95 | 9.10 | F 93% | 0.46 | 0.60 | 0.81 | 0.62 |
| 96 | 9.14 | F 86% | 0.45 | 1.08 | 0.36 | 0.63 |
| 97 | 9.33 | F 86% | 0.36 | 1.04 | 0.31 | 0.57 |
| 98 | 9.47 | F 93% | 0.49 | 0.81 | 0.68 | 0.66 |
| 99 | 9.69 | F 83% | 0.73 | 1.07 | 0.67 | 0.82 |
| 100 | 9.93 | F 71% | 0.21 | 0.24 | 0.65 | 0.37 |
| 101 | 9.97 | F 80% | 0.38 | 1.12 | 0.26 | 0.58 |
| 102 | 10.11 | F 79% | 0.77 | 1.35 | 0.61 | 0.91 |
| 103 | 10.38 | F 93% | 1.49 | 1.15 | 0.67 | 1.10 |
| 104 | 10.59 | F 82% | 1.27 | 1.48 | 1.30 | 1.35 |
| 105 | 10.95 | F 75% | 1.08 | 0.33 | 0.55 | 0.65 |
| 106 | 11.38 | F 87% | 0.11 | 0.59 | −0.08 | 0.21 |
| 107 | 11.73 | F 93% | 0.52 | 0.38 | 0.44 | 0.45 |
| 108 | 11.82 | F 84% | 0.68 | 0.06 | 0.61 | 0.45 |
| 109 | 11.91 | F 97% | 0.05 | 0.28 | 0.35 | 0.23 |
| 110 | 12.09 | F 99% | 0.27 | 0.15 | 0.19 | 0.20 |
| 111 | 12.51 | F 96% | 0.66 | 0.09 | 0.49 | 0.41 |
| 112 | 13.23 | F 100% | 0.05 | 0.19 | 0.10 | 0.11 |
| 113 | 13.26 | F 100% | 0.13 | 0.03 | 0.00 | 0.05 |
| 114 | 14.04 | F 99% | 0.86 | 0.79 | 0.72 | 0.79 |
| 115 | 14.37 | F 76% | 0.11 | 0.31 | 0.09 | 0.17 |
| 116 | 14.46 | F 81% | 0.34 | 0.26 | 0.20 | 0.27 |
| 117 | 15.02 | F 84% | 0.44 | 0.48 | 0.59 | 0.50 |
| 118 | 15.07 | F 92% | 0.57 | 0.62 | 0.85 | 0.68 |
| 119 | 15.66 | F 99% | 0.92 | 0.69 | 0.37 | 0.66 |
| 120 | 16.10 | F 88% | 0.17 | 0.67 | 0.31 | 0.39 |
| 121 | 16.33 | F 88% | 0.48 | 0.36 | 0.81 | 0.55 |
| 122 | 16.39 | F 95% | 0.63 | 0.39 | 0.57 | 0.53 |
| 123 | 16.54 | F 90% | 0.17 | 0.49 | 0.46 | 0.38 |
| 124 | 16.67 | F 89% | 0.19 | 0.43 | 0.45 | 0.36 |
| 125 | 17.17 | F 77% | 0.48 | 0.12 | 0.60 | 0.40 |
| 126 | 17.24 | F 80% | 0.78 | −0.54 | 0.57 | 0.27 |
| 127 | 17.41 | F 80% | 0.77 | −0.57 | 0.44 | 0.21 |
| 128 | 17.74 | F 80% | 0.54 | 0.26 | 0.57 | 0.46 |
| 129 | 17.76 | F 91% | 0.55 | 0.29 | 0.03 | 0.29 |
| 130 | 18.14 | F 96% | 0.72 | 0.12 | 0.30 | 0.38 |
| 131 | 18.52 | F 73% | 0.69 | 0.23 | 0.19 | 0.37 |
| 132 | 18.58 | F 95% | 0.39 | 0.18 | 0.54 | 0.37 |
| 133 | 18.76 | F 86% | 0.19 | 0.14 | 0.15 | 0.16 |
| 134 | 18.77 | F 78% | 0.42 | 0.31 | 0.18 | 0.30 |
| 135 | 18.86 | F 90% | 0.20 | 0.28 | 0.25 | 0.24 |
| 136 | 18.95 | F 92% | 0.04 | 0.03 | 0.04 | 0.04 |
| 137 | 19.02 | F 93% | 0.14 | 0.22 | 0.42 | 0.26 |
| 138 | 19.08 | F 89% | 0.02 | 0.14 | 0.08 | 0.08 |
| 139 | 19.16 | F 90% | 0.17 | 0.22 | 0.38 | 0.26 |
| 140 | 19.20 | F 91% | 0.09 | 0.18 | 0.16 | 0.14 |
| 141 | 20.43 | Si 50% | 0.06 | 0.63 | 0.58 | 0.42 |
| 142 | 20.61 | F 56% | 0.09 | 0.05 | 0.35 | 0.16 |
| 143 | 20.72 | F 97% | 0.43 | 0.60 | 0.18 | 0.40 |
| 144 | 21.85 | Si 55% | 1.07 | 0.14 | 0.31 | 0.51 |
| 145 | 21.98 | F 78% | −0.05 | −0.10 | 0.04 | −0.03 |
| 146 | 25.35 | Si 58% | 0.11 | 0.53 | 0.03 | 0.22 |
| 147 | 27.56 | F 100% | 0.03 | 0.04 | 0.03 | 0.03 |
| 148 | 37.04 | C 79% | −0.02 | −0.22 | −0.13 | −0.12 |
| 149 | 38.53 | C 78% | 0.07 | 0.03 | −0.08 | 0.00 |
| 150 | 39.42 | C 78% | −0.06 | 0.12 | 0.15 | 0.07 |

Over the whole mesh, with the branches numbered by frequency at each wave vector:

| Branch | Range (THz) | Mean γ | Its standard deviation | Heat capacity at 300 K (k) | Mostly |
| --- | --- | --- | --- | --- | --- |
| 1 | 0.15i to 0.79 | 2.12 | 1.85 | 0.992 | F 44% |
| 2 | 0.23 to 0.95 | 1.61 | 1.01 | 0.999 | F 41% |
| 3 | 0.33 to 1.05 | 1.46 | 0.98 | 0.998 | F 46% |
| 4 | 0.85 to 1.10 | 1.07 | 0.74 | 0.998 | F 44% |
| 5 | 0.95 to 1.16 | 0.99 | 0.64 | 0.998 | F 44% |
| 6 | 1.00 to 1.25 | 0.73 | 0.87 | 0.997 | F 46% |
| 7 | 1.07 to 1.30 | 0.78 | 0.72 | 0.997 | F 45% |
| 8 | 1.15 to 1.38 | 0.84 | 0.65 | 0.997 | F 42% |
| 9 | 1.19 to 1.46 | 0.80 | 0.54 | 0.996 | F 45% |
| 10 | 1.31 to 1.50 | 1.06 | 0.54 | 0.996 | F 46% |
| 11 | 1.36 to 1.55 | 0.94 | 0.51 | 0.996 | F 45% |
| 12 | 1.42 to 1.59 | 1.11 | 0.45 | 0.995 | F 46% |
| 13 | 1.48 to 1.63 | 1.18 | 0.53 | 0.995 | F 50% |
| 14 | 1.54 to 1.66 | 1.00 | 0.43 | 0.994 | F 53% |
| 15 | 1.61 to 1.70 | 0.80 | 0.44 | 0.994 | F 56% |
| 16 | 1.64 to 1.77 | 0.95 | 0.43 | 0.994 | F 52% |
| 17 | 1.70 to 1.82 | 1.10 | 0.41 | 0.993 | F 53% |
| 18 | 1.76 to 1.86 | 1.02 | 0.37 | 0.993 | F 52% |
| 19 | 1.82 to 1.91 | 1.55 | 0.35 | 0.993 | F 48% |
| 20 | 1.86 to 1.96 | 1.72 | 0.49 | 0.992 | F 50% |
| 21 | 1.89 to 2.00 | 1.88 | 0.36 | 0.992 | F 52% |
| 22 | 1.96 to 2.09 | 1.92 | 0.40 | 0.991 | F 52% |
| 23 | 2.03 to 2.15 | 1.66 | 0.46 | 0.991 | F 57% |
| 24 | 2.07 to 2.19 | 1.73 | 0.42 | 0.990 | F 58% |
| 25 | 2.14 to 2.25 | 1.77 | 0.30 | 0.990 | F 62% |
| 26 | 2.20 to 2.32 | 1.66 | 0.31 | 0.989 | F 58% |
| 27 | 2.27 to 2.39 | 1.29 | 0.31 | 0.989 | F 60% |
| 28 | 2.31 to 2.47 | 1.41 | 0.25 | 0.988 | F 57% |
| 29 | 2.41 to 2.53 | 1.50 | 0.25 | 0.987 | F 59% |
| 30 | 2.47 to 2.58 | 1.62 | 0.32 | 0.987 | F 60% |
| 31 | 2.54 to 2.64 | 1.99 | 0.35 | 0.986 | F 62% |
| 32 | 2.61 to 2.73 | 1.98 | 0.27 | 0.985 | F 60% |
| 33 | 2.68 to 2.85 | 2.06 | 0.30 | 0.984 | F 67% |
| 34 | 2.77 to 2.93 | 2.01 | 0.36 | 0.983 | F 68% |
| 35 | 2.83 to 2.98 | 1.92 | 0.36 | 0.982 | F 65% |
| 36 | 2.89 to 3.06 | 2.03 | 0.18 | 0.981 | F 71% |
| 37 | 2.95 to 3.13 | 1.98 | 0.22 | 0.981 | F 71% |
| 38 | 3.01 to 3.17 | 2.11 | 0.22 | 0.980 | F 71% |
| 39 | 3.12 to 3.27 | 1.82 | 0.26 | 0.978 | F 70% |
| 40 | 3.19 to 3.35 | 1.85 | 0.29 | 0.978 | F 71% |
| 41 | 3.28 to 3.44 | 1.91 | 0.24 | 0.976 | F 71% |
| 42 | 3.35 to 3.49 | 1.66 | 0.28 | 0.975 | F 75% |
| 43 | 3.45 to 3.58 | 1.54 | 0.12 | 0.974 | F 72% |
| 44 | 3.56 to 3.69 | 1.87 | 0.19 | 0.973 | F 66% |
| 45 | 3.60 to 3.76 | 1.92 | 0.16 | 0.972 | F 66% |
| 46 | 3.67 to 3.85 | 1.88 | 0.21 | 0.970 | F 69% |
| 47 | 3.76 to 3.95 | 1.84 | 0.23 | 0.969 | F 78% |
| 48 | 3.93 to 4.05 | 1.81 | 0.15 | 0.967 | F 69% |
| 49 | 4.05 to 4.15 | 1.56 | 0.22 | 0.965 | F 77% |
| 50 | 4.19 to 4.36 | 2.06 | 0.65 | 0.962 | Na 47% |
| 51 | 4.34 to 4.47 | 1.76 | 0.40 | 0.960 | F 59% |
| 52 | 4.42 to 4.55 | 1.50 | 0.16 | 0.958 | F 65% |
| 53 | 4.58 to 4.73 | 1.21 | 0.15 | 0.955 | F 59% |
| 54 | 4.76 to 4.93 | 2.45 | 0.25 | 0.951 | Na 57% |
| 55 | 4.86 to 5.05 | 2.47 | 0.19 | 0.949 | Na 67% |
| 56 | 5.10 to 5.34 | 1.81 | 0.38 | 0.943 | F 60% |
| 57 | 5.26 to 5.51 | 1.61 | 0.25 | 0.940 | F 51% |
| 58 | 5.44 to 5.67 | 1.58 | 0.13 | 0.936 | Na 54% |
| 59 | 5.62 to 5.81 | 1.22 | 0.27 | 0.932 | F 49% |
| 60 | 5.75 to 5.92 | 1.01 | 0.40 | 0.930 | F 65% |
| 61 | 5.85 to 6.04 | 1.24 | 0.26 | 0.927 | F 56% |
| 62 | 6.00 to 6.15 | 1.04 | 0.33 | 0.924 | F 67% |
| 63 | 6.13 to 6.34 | 0.65 | 0.20 | 0.921 | F 83% |
| 64 | 6.28 to 6.47 | 0.83 | 0.15 | 0.918 | F 82% |
| 65 | 6.37 to 6.50 | 0.75 | 0.15 | 0.916 | F 82% |
| 66 | 6.46 to 6.61 | 0.79 | 0.14 | 0.914 | F 77% |
| 67 | 6.57 to 6.68 | 0.57 | 0.19 | 0.911 | F 83% |
| 68 | 6.61 to 6.79 | 0.63 | 0.18 | 0.910 | F 78% |
| 69 | 6.70 to 6.90 | 0.54 | 0.10 | 0.907 | F 83% |
| 70 | 6.82 to 6.97 | 0.83 | 0.17 | 0.904 | F 81% |
| 71 | 6.93 to 7.04 | 0.88 | 0.20 | 0.902 | F 71% |
| 72 | 6.98 to 7.11 | 0.89 | 0.20 | 0.900 | F 70% |
| 73 | 7.07 to 7.20 | 1.13 | 0.16 | 0.898 | F 66% |
| 74 | 7.17 to 7.31 | 0.82 | 0.08 | 0.895 | F 77% |
| 75 | 7.27 to 7.37 | 0.60 | 0.08 | 0.893 | F 88% |
| 76 | 7.35 to 7.47 | 0.64 | 0.09 | 0.891 | F 88% |
| 77 | 7.40 to 7.59 | 0.73 | 0.12 | 0.889 | F 87% |
| 78 | 7.56 to 7.67 | 0.80 | 0.04 | 0.885 | F 86% |
| 79 | 7.65 to 7.74 | 0.77 | 0.04 | 0.883 | F 90% |
| 80 | 7.73 to 7.80 | 0.50 | 0.09 | 0.881 | F 94% |
| 81 | 7.79 to 7.88 | 0.77 | 0.07 | 0.879 | F 85% |
| 82 | 7.86 to 7.95 | 0.58 | 0.10 | 0.877 | F 92% |
| 83 | 7.98 to 8.06 | 0.42 | 0.08 | 0.873 | F 89% |
| 84 | 8.05 to 8.14 | 0.41 | 0.06 | 0.872 | F 90% |
| 85 | 8.14 to 8.24 | 0.47 | 0.07 | 0.868 | F 92% |
| 86 | 8.20 to 8.31 | 0.49 | 0.12 | 0.867 | F 87% |
| 87 | 8.25 to 8.39 | 0.67 | 0.10 | 0.864 | F 85% |
| 88 | 8.39 to 8.45 | 0.46 | 0.06 | 0.862 | F 90% |
| 89 | 8.46 to 8.56 | 0.63 | 0.13 | 0.859 | F 89% |
| 90 | 8.52 to 8.62 | 0.45 | 0.12 | 0.857 | F 91% |
| 91 | 8.59 to 8.71 | 0.51 | 0.08 | 0.855 | F 90% |
| 92 | 8.69 to 8.82 | 0.55 | 0.04 | 0.851 | F 89% |
| 93 | 8.82 to 8.90 | 0.49 | 0.04 | 0.849 | F 88% |
| 94 | 8.88 to 9.02 | 0.61 | 0.06 | 0.845 | F 90% |
| 95 | 9.01 to 9.11 | 0.59 | 0.05 | 0.841 | F 90% |
| 96 | 9.11 to 9.23 | 0.70 | 0.08 | 0.839 | F 90% |
| 97 | 9.20 to 9.38 | 0.57 | 0.04 | 0.835 | F 89% |
| 98 | 9.31 to 9.51 | 0.69 | 0.08 | 0.831 | F 88% |
| 99 | 9.69 to 9.85 | 0.69 | 0.13 | 0.819 | F 82% |
| 100 | 9.82 to 9.96 | 0.44 | 0.08 | 0.815 | F 76% |
| 101 | 9.89 to 10.04 | 0.65 | 0.16 | 0.813 | F 79% |
| 102 | 10.05 to 10.28 | 1.00 | 0.12 | 0.806 | F 84% |
| 103 | 10.30 to 10.42 | 1.24 | 0.12 | 0.800 | F 84% |
| 104 | 10.61 to 10.86 | 1.00 | 0.20 | 0.785 | F 83% |
| 105 | 10.86 to 11.05 | 0.74 | 0.10 | 0.779 | F 80% |
| 106 | 11.38 to 11.45 | 0.21 | 0.03 | 0.763 | F 87% |
| 107 | 11.71 to 11.79 | 0.43 | 0.01 | 0.752 | F 95% |
| 108 | 11.83 to 11.91 | 0.25 | 0.08 | 0.746 | F 95% |
| 109 | 11.90 to 12.04 | 0.35 | 0.07 | 0.744 | F 85% |
| 110 | 12.08 to 12.13 | 0.23 | 0.02 | 0.738 | F 98% |
| 111 | 12.51 to 12.65 | 0.45 | 0.02 | 0.722 | F 95% |
| 112 | 13.23 to 13.23 | 0.11 | 0.00 | 0.698 | F 100% |
| 113 | 13.26 to 13.27 | 0.06 | 0.00 | 0.696 | F 100% |
| 114 | 13.91 to 14.09 | 0.78 | 0.01 | 0.669 | F 99% |
| 115 | 14.36 to 14.44 | 0.17 | 0.01 | 0.655 | F 77% |
| 116 | 14.44 to 14.48 | 0.26 | 0.01 | 0.652 | F 81% |
| 117 | 14.89 to 15.04 | 0.54 | 0.05 | 0.634 | F 86% |
| 118 | 15.08 to 15.23 | 0.66 | 0.05 | 0.626 | F 92% |
| 119 | 15.63 to 15.68 | 0.64 | 0.01 | 0.608 | F 99% |
| 120 | 16.10 to 16.25 | 0.41 | 0.04 | 0.589 | F 89% |
| 121 | 16.22 to 16.33 | 0.61 | 0.04 | 0.585 | F 95% |
| 122 | 16.36 to 16.51 | 0.43 | 0.04 | 0.579 | F 89% |
| 123 | 16.49 to 16.72 | 0.40 | 0.03 | 0.574 | F 89% |
| 124 | 16.62 to 16.81 | 0.38 | 0.02 | 0.569 | F 89% |
| 125 | 17.12 to 17.27 | 0.39 | 0.06 | 0.552 | F 77% |
| 126 | 17.25 to 17.55 | 0.24 | 0.14 | 0.544 | F 79% |
| 127 | 17.41 to 17.71 | 0.28 | 0.11 | 0.539 | F 82% |
| 128 | 17.73 to 17.78 | 0.31 | 0.06 | 0.531 | F 92% |
| 129 | 17.77 to 18.00 | 0.46 | 0.08 | 0.527 | F 80% |
| 130 | 18.14 to 18.27 | 0.39 | 0.01 | 0.516 | F 93% |
| 131 | 18.39 to 18.51 | 0.39 | 0.01 | 0.508 | F 97% |
| 132 | 18.55 to 18.72 | 0.34 | 0.08 | 0.502 | F 78% |
| 133 | 18.71 to 18.79 | 0.18 | 0.06 | 0.496 | F 88% |
| 134 | 18.77 to 18.89 | 0.19 | 0.08 | 0.494 | F 86% |
| 135 | 18.87 to 18.95 | 0.11 | 0.08 | 0.490 | F 90% |
| 136 | 18.94 to 19.03 | 0.13 | 0.07 | 0.489 | F 90% |
| 137 | 19.03 to 19.10 | 0.22 | 0.07 | 0.485 | F 91% |
| 138 | 19.08 to 19.18 | 0.16 | 0.06 | 0.483 | F 90% |
| 139 | 19.17 to 19.25 | 0.12 | 0.05 | 0.480 | F 89% |
| 140 | 19.21 to 19.66 | 0.39 | 0.10 | 0.473 | F 74% |
| 141 | 20.21 to 20.68 | 0.39 | 0.03 | 0.438 | Si 48% |
| 142 | 20.62 to 20.74 | 0.29 | 0.08 | 0.431 | F 76% |
| 143 | 20.72 to 20.95 | 0.29 | 0.08 | 0.428 | F 76% |
| 144 | 21.88 to 21.99 | 0.11 | 0.17 | 0.391 | F 69% |
| 145 | 21.99 to 22.38 | 0.36 | 0.18 | 0.385 | F 52% |
| 146 | 25.32 to 25.55 | 0.23 | 0.00 | 0.294 | Si 59% |
| 147 | 27.56 to 27.56 | 0.03 | 0.00 | 0.242 | F 100% |
| 148 | 37.01 to 37.25 | −0.12 | 0.00 | 0.094 | C 79% |
| 149 | 38.54 to 38.67 | 0.00 | 0.01 | 0.080 | C 78% |
| 150 | 39.43 to 39.62 | 0.08 | 0.01 | 0.072 | C 78% |

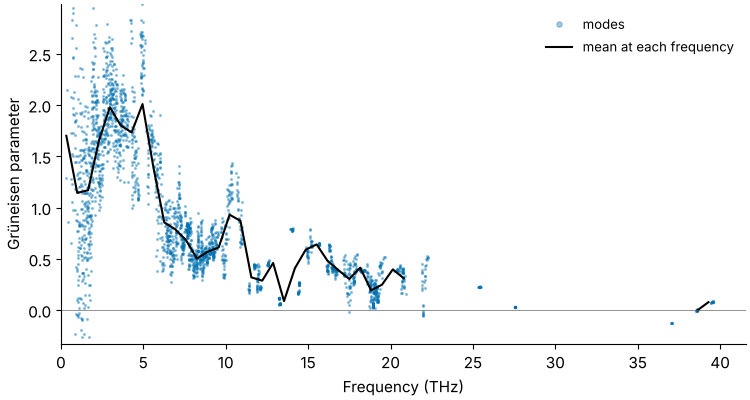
The volume Grüneisen parameters of 2,500 modes of S72 picked at random from the mesh, of which 19 lie outside the plot. A positive one softens as the crystal swells. Modes with a negative one hold 1.1% of the heat capacity at 300 K.

#### Expansion to first order

Warming at a fixed cell builds up a thermal pressure, positive in compression, whose slope with temperature is Σ c·γᵢ/V over the modes, where c is a mode's heat capacity. Letting the cell yield turns that into α = S·Σ c·γ/V. At 300 K, Cv = 2.4290 k per atom and V = 14.533 Å³ per atom, so Cv/V = 2.3077 MPa/K.

| Direction | γ, weighted by heat capacity | Thermal pressure's slope (MPa/K) | α (10⁻⁶/K) |
| --- | --- | --- | --- |
| xx | 1.008 | 2.327 | 16.07 |
| yy | 1.155 | 2.666 | 40.11 |
| zz | 0.966 | 2.228 | 16.68 |
| yz | 0.110 | 0.254 | 33.28 |
| xz | 0.081 | 0.186 | 26.38 |
| xy | 0.070 | 0.162 | 25.39 |

The first three add up to a volume coefficient of 72.9×10⁻⁶/K, and the shears are engineering strains. The tensor's principal values are 2.9, 13.6, 56.3×10⁻⁶/K. Zero-point motion alone swells the static cell by 0.99% in volume. The heat capacity at constant pressure adds T·V·α·C·α, which is 0.0628 k per atom at 300 K.

| T (K) | γ = αBV/Cv | α along a (10⁻⁶/K) | along b | along c | α volume | Volume over the static one (%) | Cp (J/(K mol of atoms)) |
| --- | --- | --- | --- | --- | --- | --- | --- |
| 30 | 1.508 | 0.52 | 15.95 | 7.25 | 17.41 | 1.011 | 3.429 |
| 40 | 1.534 | 2.28 | 20.75 | 10.04 | 25.07 | 1.032 | 4.856 |
| 50 | 1.536 | 4.00 | 24.69 | 12.34 | 31.62 | 1.061 | 6.126 |
| 75 | 1.470 | 7.45 | 31.70 | 16.63 | 43.88 | 1.156 | 8.905 |
| 100 | 1.385 | 9.82 | 36.17 | 19.51 | 52.11 | 1.277 | 11.253 |
| 125 | 1.312 | 11.48 | 39.12 | 21.50 | 57.83 | 1.415 | 13.221 |
| 150 | 1.252 | 12.69 | 41.12 | 22.92 | 61.96 | 1.565 | 14.876 |
| 200 | 1.165 | 14.34 | 43.51 | 24.78 | 67.41 | 1.889 | 17.464 |
| 250 | 1.108 | 15.37 | 44.78 | 25.90 | 70.72 | 2.235 | 19.339 |
| 300 | 1.070 | 16.07 | 45.53 | 26.62 | 72.86 | 2.595 | 20.718 |
| 350 | 1.043 | 16.54 | 46.00 | 27.10 | 74.31 | 2.963 | 21.756 |
| 400 | 1.024 | 16.88 | 46.32 | 27.44 | 75.33 | 3.337 | 22.558 |
| 450 | 1.009 | 17.13 | 46.55 | 27.69 | 76.06 | 3.715 | 23.193 |
| 500 | 0.998 | 17.32 | 46.71 | 27.87 | 76.61 | 4.097 | 23.709 |

Under 30 K the mesh is too coarse for the few modes that count. By 600 K the strain from warming has passed 1.7% in the mean or 3% in one direction, and a theory of first order gives no value.

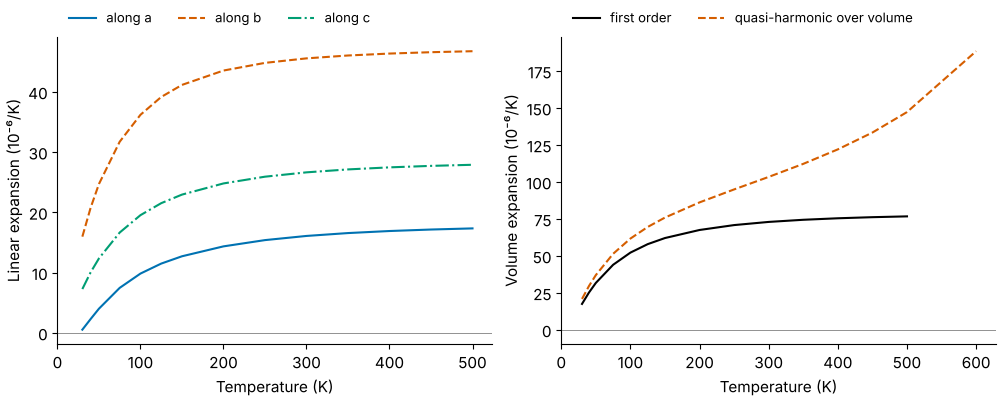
The coefficients of thermal expansion of S72, along the conventional cell's axes to first order (left) and of its volume (right). The first-order curves end before the strain from warming passes 1.7% in the mean or 3% in one direction. The quasi-harmonic curve ends where its least free energy leaves the volumes in the fit, or at 1,000 K.

#### The quasi-harmonic approximation over volume

At each of these volumes the cell's shape and the atoms were relaxed in the static potential, and the phonons were calculated again. Energies are in meV per atom, the static one being measured from the static minimum.

| Change (%) | Volume (Å³/atom) | Static energy | Static pressure (GPa) | Lowest mode (THz) | Mean (THz) | Phonons' free energy at 0 K | 300 K | 600 K | 900 K | In the fit |
| --- | --- | --- | --- | --- | --- | --- | --- | --- | --- | --- |
| −3.5 | 14.024 | 2.06 | 1.349 | 0.13i | 9.319 | 57.81 | 14.28 | −94.87 | −241.39 | yes |
| −2.0 | 14.242 | 0.65 | 0.732 | 0.12i | 9.240 | 57.32 | 13.16 | −96.94 | −244.45 | yes |
| −1.0 | 14.387 | 0.16 | 0.353 | 0.15i | 9.189 | 57.00 | 12.38 | −98.39 | −246.59 | yes |
| 0.0 | 14.533 | 0.00 | 0.000 | 0.15i | 9.139 | 56.69 | 11.59 | −99.87 | −248.79 | yes |
| 1.0 | 14.678 | 0.15 | −0.325 | 0.17i | 9.090 | 56.39 | 10.78 | −101.39 | −251.04 | yes |
| 2.0 | 14.823 | 0.58 | −0.617 | 0.18i | 9.043 | 56.10 | 9.93 | −103.00 | −253.43 | yes |
| 3.5 | 15.041 | 1.67 | −0.946 | 0.20i | 8.983 | 55.72 | 8.72 | −105.33 | −256.89 | yes |
| 5.0 | 15.259 | 3.17 | −1.256 | 0.19i | 8.925 | 55.37 | 7.62 | −107.43 | −260.01 | yes |
| 7.0 | 15.550 | 5.77 | −1.593 | 0.22i | 8.854 | 54.92 | 6.11 | −110.32 | −264.31 | yes |
| 9.5 | 15.913 | 9.77 | −1.915 | 0.26i | 8.777 | 54.45 | 4.13 | −114.15 | −270.00 | yes |

Modes that are imaginary or under 0.1 THz are left out of the sums, and take their entropy with them. So the fit uses the longest run of volumes round the static one in which a real lowest mode keeps a third of its frequency, the share that is left out changes by under 0.05%, the cell relaxed, and the results lie on smooth curves.

The static energy is fitted by a third-order Birch–Murnaghan curve, which gives the calculated pressures within 0.03 GPa, and the phonons' free energy by a parabola, which misses it at 300 K by at most 0.073 meV per atom. Their sum F is least at the equilibrium volume. There B = V·∂²F/∂V², α = (∂s/∂V)/B with s the entropy, and Cp = Cv + T·V·B·α².

| T (K) | Volume (Å³/atom) | B (GPa) | α volume (10⁻⁶/K) | The same to first order | Cp (J/(K mol of atoms)) |
| --- | --- | --- | --- | --- | --- |
| 0 | 14.6761 | 31.4 | 0.0 | 0.0 | 0.000 |
| 50 | 14.6884 | 30.9 | 36.9 | 31.6 | 6.230 |
| 75 | 14.7049 | 30.4 | 51.3 | 43.9 | 9.019 |
| 100 | 14.7257 | 29.8 | 61.6 | 52.1 | 11.371 |
| 125 | 14.7498 | 29.2 | 69.5 | 57.8 | 13.343 |
| 150 | 14.7767 | 28.6 | 75.8 | 62.0 | 15.005 |
| 200 | 14.8367 | 27.2 | 86.1 | 67.4 | 17.619 |
| 250 | 14.9038 | 25.9 | 94.8 | 70.7 | 19.538 |
| 300 | 14.9779 | 24.4 | 103.3 | 72.9 | 20.984 |
| 350 | 15.0587 | 22.9 | 112.1 | 74.3 | 22.117 |
| 400 | 15.1470 | 21.4 | 121.9 | 75.3 | 23.049 |
| 450 | 15.2438 | 19.7 | 133.3 | 76.1 | 23.862 |
| 500 | 15.3511 | 18.0 | 147.1 | 76.6 | 24.621 |
| 600 | 15.6075 | 14.2 | 188.3 | none | 26.239 |

By 700 K the least free energy has left the volumes in the fit, and no value is given.

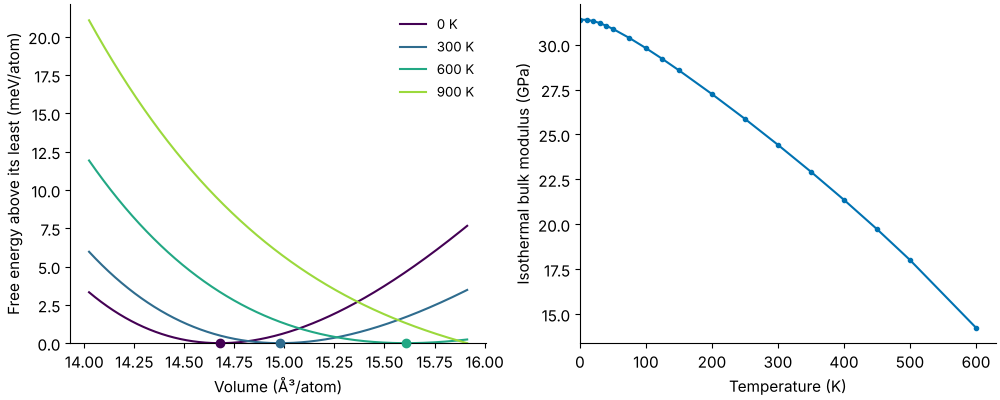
The fitted quasi-harmonic free energy of S72 against volume, each curve measured from its own lowest value, with a dot on each minimum that lies inside the range (left). The bulk modulus is the curvature at the minimum (right).

#### Error bars

The first-order calculation was repeated with a supercell of 1200 atoms, a mesh of 6×4×4 and strains of ±1.0%. Its lowest mode is 0.25i THz. At 300 K the two runs give the following.

| Run | α along a (10⁻⁶/K) | along b | along c | α volume | γ = αBV/Cv | Static B (GPa) | Cp (J/(K mol of atoms)) | Entropy (J/(K mol of atoms)) |
| --- | --- | --- | --- | --- | --- | --- | --- | --- |
| Main | 16.07 | 45.53 | 26.62 | 72.86 | 1.07 | 33.89 | 20.72 | 27.53 |
| Repeated | 15.40 | 47.40 | 27.61 | 73.86 | 1.08 | 33.85 | 20.73 | 27.54 |

The fit over volume was repeated without an outer volume.

| Fit | B (GPa) | α volume (10⁻⁶/K) |
| --- | --- | --- |
| All volumes | 24.42 | 103.30 |
| Without the smallest | 24.70 | 102.86 |
| Without the largest | 24.29 | 104.03 |

| Value | Source | Arithmetic | Change |
| --- | --- | --- | --- |
| Volume expansion, first order (10⁻⁶/K) | supercell, mesh and strain | 73.86 − 72.86 | 1.00 |
| Volume expansion, first order (10⁻⁶/K) | the two theories | 103.30 − 72.86 | 30.44 |
| Volume expansion, quasi-harmonic over volume (10⁻⁶/K) | the two theories | 72.86 − 103.30 | −30.44 |
| Volume expansion, quasi-harmonic over volume (10⁻⁶/K) | the fit's range | 104.03 − 103.30 | 0.73 |
| Grüneisen parameter, αBV/Cv | supercell, mesh and strain | 1.08 − 1.07 | 0.01 |
| Grüneisen parameter, αBV/Cv | the two theories | 30.44 × 0.0147, which is BV/Cv in 10⁶ K | 0.45 |
| Cp (J/(K mol of atoms)) | supercell, mesh and strain | 20.73 − 20.72 | 0.01 |
| Cp (J/(K mol of atoms)) | the expansion's bar | 2 × 30.46/72.86 × 0.52, which is Cp − Cv | 0.43 |
| Vibrational entropy (J/(K mol of atoms)) | supercell, mesh and strain | 27.54 − 27.53 | 0.01 |
| Static bulk modulus (GPa) | supercell, mesh and strain | 33.85 − 33.89 | −0.04 |
| Bulk modulus, quasi-harmonic over volume (GPa) | the fit's range | 24.70 − 24.42 | 0.28 |

A value's bar is the root of the sum of the squares of its changes, and at least one in the last place that is printed.

### The polymorph's values

| At 300 K | Value | Error bar | The bar covers |
| --- | --- | --- | --- |
| Volume expansion, first order (10⁻⁶/K) | 72.9 | ±30.5 | supercell, mesh and strain; the two theories |
| Volume expansion, quasi-harmonic over volume (10⁻⁶/K) | 103.3 | ±30.4 | the two theories; the fit's range |
| Grüneisen parameter, αBV/Cv | 1.07 | ±0.45 | supercell, mesh and strain; the two theories |
| Cp (J/(K mol of atoms)) | 20.72 | ±0.43 | supercell, mesh and strain; the expansion's bar |
| Vibrational entropy (J/(K mol of atoms)) | 27.53 | ±0.01 | supercell, mesh and strain |
| Static bulk modulus (GPa) | 33.9 | ±0.1 | supercell, mesh and strain |
| Bulk modulus, quasi-harmonic over volume (GPa) | 24.4 | ±0.3 | the fit's range |
| Cp (J/(g K)) | 0.478 | ±0.010 | supercell, mesh and strain; the expansion's bar |
| Debye temperature of the hot limit, from the mean square frequency (K) | 733 | not calculated | nothing |

The linear expansion of S72 at 300 K, to first order and in 10⁻⁶/K, is:

| Run | Along a | Along b | Along c | Least principal value | Middle | Greatest |
| --- | --- | --- | --- | --- | --- | --- |
| Main | 16.1 | 45.5 | 26.6 | 2.9 | 13.6 | 56.3 |
| Repeated with other settings | 15.4 | 47.4 | 27.6 | 1.7 | 13.6 | 58.5 |

As a test, six supercells were drawn from the harmonic phonons' own distribution of displacements, with zero-point motion. This is the rms force that the harmonic constants miss in them, as a share of the whole, at the first of 100, 300 and 600 K where it passes 40%. The test's supercell is smaller than the phonons', and has harmonic constants of its own. A large share need not shift an element's mean frequency much.

| T (K) | All atoms of S72 | C | F | Na | Si | Mn | Se | Pt | Pb |
| --- | --- | --- | --- | --- | --- | --- | --- | --- | --- |
| 300 | 45% | 36% | 53% | 44% | 26% | 27% | 42% | 21% | 44% |

No bar covers anharmonicity beyond the quasi-harmonic level or the functional's error. With the force constants interpolated between the supercell's own wave vectors, S72 has imaginary modes down to 0.22i THz, which are left out of any sum that meets them. At q = (0, 1/8, 1/8) in the conventional cell's reciprocal axes, interpolation gives 0.22i THz, and a supercell that holds that wave vector gives 0.23 THz. So that mode is an artefact of the interpolation. The potential has no spins, so magnetic order, its heat capacity and its coupling to the lattice are left out. In S72 45% of the rms force at 300 K isn't harmonic, so its values at that temperature and above are rough. No separate long-range electric term is added to the phonons, so the splitting of longitudinal from transverse optical modes is missing at Γ and rough near it. Values above room temperature assume that the phase survives.

## Thermal conductivity of the lattice of polymorph S72

The phonons here are calculated in the learned interatomic potential that was used for the structure search.

Phonons carry heat in two ways. Each mode travels as a particle until it is scattered, which gives κ = Σ c·v·v·τ/V from its heat capacity c, group velocity v and lifetime τ. Where branches lie closer together than their widths, heat also passes between them like a wave. That second part, the coherence, comes from the terms of the Green–Kubo formula that join two different branches at one wave vector, each weighted by a Lorentzian of their difference in frequency with the sum of their widths. It is negligible in simple crystals, but its share grows with temperature, and it can dominate in large or soft cells. Both need the modes' widths, and so the cubic part of the energy.

### Polymorph S72

The structure (50 atoms in the primitive cell) is at rest in the potential, and its harmonic constants come from a supercell of 3000 atoms.

#### How anharmonic it is

Six supercells were drawn at each temperature from the harmonic phonons' own distribution of displacements, with zero-point motion and without modes under 0.3 THz. The measure is the rms of the force that the harmonic constants miss, over the rms of the whole force. The test's supercell is smaller than the phonons', and has harmonic constants of its own. Perturbation theory is taken here to be rough where that passes 0.4.

| T (K) | All atoms | C | F | Na | Si | Mn | Se | Pt | Pb |
| --- | --- | --- | --- | --- | --- | --- | --- | --- | --- |
| 100 | 0.248 | 0.246 | 0.276 | 0.285 | 0.167 | 0.174 | 0.273 | 0.168 | 0.253 |
| 300 | 0.452 | 0.356 | 0.533 | 0.438 | 0.261 | 0.270 | 0.415 | 0.210 | 0.438 |
| 600 | 0.696 | 0.491 | 0.774 | 0.601 | 0.316 | 0.354 | 0.742 | 0.343 | 0.597 |

#### Third-order force constants

Each atom of the primitive cell was moved by ±0.03 Å along each axis, together with each atom within 5.39 Å of it, in a supercell of 150 atoms. That took 83,232 supercells. From the force F on a third atom, Φ = −[F(+,+) − F(+,−) − F(−,+) + F(−,−)]/(4h²), where h is the step. The constants were kept for the 51,740 ordered sets of three atoms, the first in the primitive cell, that all lie within that range of one another. They should not depend on the order of the three, and averaging over the orders changed them by 0.34%. They should also sum to zero over any one atom, since moving the whole crystal costs nothing. The cut-off breaks that rule slightly, and restoring it changed them by 0.65%.

#### Widths

A mode decays into two others, or merges with one, at a rate given by the golden rule, and its width is that rate over 2π. The sum runs over a mesh of 80 wave vectors, of which 42 are distinct, with tetrahedra for the conservation of energy. Natural isotopes add a width that doesn't depend on temperature. Widths here are full widths in THz, and a lifetime is τ = 1/(2π × width). These are the optical modes at Γ. The rule fails for a mode that is wider than its frequency, and overstates the isotopes' width in a flat branch. No separate long-range electric term is added to the phonons, so the splitting of longitudinal from transverse optical modes is missing at Γ and rough near it.

| Mode | THz | Width at 100 K | 300 K | 600 K | From isotopes | Lifetime at 300 K (ps) |
| --- | --- | --- | --- | --- | --- | --- |
| 4 | 0.97 | 0.0431 | 0.1408 | 0.2845 | 0.0000 | 1.13 |
| 5 | 0.99 | 0.0626 | 0.1997 | 0.4021 | 0.0000 | 0.797 |
| 6 | 1.01 | 0.0446 | 0.1511 | 0.3070 | 0.0000 | 1.05 |
| 7 | 1.09 | 0.0540 | 0.1739 | 0.3504 | 0.0000 | 0.915 |
| 8 | 1.13 | 0.0560 | 0.1863 | 0.3778 | 0.0000 | 0.854 |
| 9 | 1.26 | 0.0889 | 0.2937 | 0.5951 | 0.0000 | 0.542 |
| 10 | 1.31 | 0.0633 | 0.2092 | 0.4231 | 0.0000 | 0.761 |
| 11 | 1.42 | 0.0681 | 0.2202 | 0.4442 | 0.0000 | 0.723 |
| 12 | 1.44 | 0.0371 | 0.1230 | 0.2490 | 0.0001 | 1.29 |
| 13 | 1.53 | 0.0443 | 0.1502 | 0.3050 | 0.0000 | 1.06 |
| 14 | 1.61 | 0.0417 | 0.1394 | 0.2825 | 0.0000 | 1.14 |
| 15 | 1.65 | 0.0680 | 0.2205 | 0.4455 | 0.0001 | 0.721 |
| 16 | 1.66 | 0.0604 | 0.1955 | 0.3946 | 0.0000 | 0.814 |
| 17 | 1.71 | 0.0586 | 0.1904 | 0.3844 | 0.0000 | 0.836 |
| 18 | 1.77 | 0.0504 | 0.1623 | 0.3276 | 0.0000 | 0.980 |
| 19 | 1.84 | 0.0442 | 0.1468 | 0.2973 | 0.0000 | 1.08 |
| 20 | 1.88 | 0.0946 | 0.3032 | 0.6118 | 0.0000 | 0.525 |
| 21 | 1.95 | 0.0788 | 0.2493 | 0.5020 | 0.0001 | 0.638 |
| 22 | 1.99 | 0.0527 | 0.1717 | 0.3468 | 0.0001 | 0.927 |
| 23 | 2.09 | 0.0893 | 0.2880 | 0.5813 | 0.0001 | 0.553 |
| 24 | 2.11 | 0.0678 | 0.2234 | 0.4535 | 0.0000 | 0.712 |
| 25 | 2.17 | 0.0632 | 0.2032 | 0.4102 | 0.0000 | 0.783 |
| 26 | 2.27 | 0.1232 | 0.3818 | 0.7671 | 0.0001 | 0.417 |
| 27 | 2.37 | 0.0723 | 0.2312 | 0.4671 | 0.0000 | 0.688 |
| 28 | 2.45 | 0.0746 | 0.2430 | 0.4912 | 0.0001 | 0.655 |
| 29 | 2.46 | 0.0934 | 0.2992 | 0.6041 | 0.0001 | 0.532 |
| 30 | 2.53 | 0.0916 | 0.2931 | 0.5913 | 0.0000 | 0.543 |
| 31 | 2.55 | 0.0717 | 0.2309 | 0.4665 | 0.0000 | 0.689 |
| 32 | 2.67 | 0.1700 | 0.5330 | 1.0732 | 0.0000 | 0.299 |
| 33 | 2.68 | 0.0896 | 0.2845 | 0.5736 | 0.0001 | 0.559 |
| 34 | 2.78 | 0.1153 | 0.3673 | 0.7407 | 0.0000 | 0.433 |
| 35 | 2.87 | 0.1152 | 0.3608 | 0.7261 | 0.0000 | 0.441 |
| 36 | 2.92 | 0.1690 | 0.5172 | 1.0383 | 0.0001 | 0.308 |
| 37 | 2.95 | 0.1535 | 0.4891 | 0.9860 | 0.0001 | 0.325 |
| 38 | 3.04 | 0.1199 | 0.3872 | 0.7815 | 0.0000 | 0.411 |
| 39 | 3.16 | 0.1342 | 0.4331 | 0.8747 | 0.0000 | 0.367 |
| 40 | 3.29 | 0.0985 | 0.3306 | 0.6724 | 0.0000 | 0.481 |
| 41 | 3.36 | 0.1161 | 0.3784 | 0.7668 | 0.0000 | 0.421 |
| 42 | 3.46 | 0.1613 | 0.4947 | 0.9938 | 0.0002 | 0.322 |
| 43 | 3.55 | 0.1249 | 0.3946 | 0.7956 | 0.0000 | 0.403 |
| 44 | 3.64 | 0.1761 | 0.5586 | 1.1267 | 0.0000 | 0.285 |
| 45 | 3.67 | 0.1375 | 0.4270 | 0.8589 | 0.0000 | 0.373 |
| 46 | 3.71 | 0.1521 | 0.4982 | 1.0088 | 0.0000 | 0.319 |
| 47 | 3.86 | 0.1582 | 0.5222 | 1.0603 | 0.0000 | 0.305 |
| 48 | 4.01 | 0.2209 | 0.7063 | 1.4279 | 0.0000 | 0.225 |
| 49 | 4.08 | 0.1641 | 0.5373 | 1.0885 | 0.0000 | 0.296 |
| 50 | 4.22 | 0.2143 | 0.6855 | 1.3846 | 0.0000 | 0.232 |
| 51 | 4.37 | 0.2624 | 0.8442 | 1.7071 | 0.0001 | 0.188 |
| 52 | 4.50 | 0.4698 | 1.4066 | 2.8182 | 0.0004 | 0.113 |
| 53 | 4.57 | 0.3082 | 0.9524 | 1.9153 | 0.0000 | 0.167 |
| 54 | 4.83 | 0.1509 | 0.4994 | 1.0136 | 0.0000 | 0.319 |
| 55 | 4.92 | 0.1501 | 0.5043 | 1.0248 | 0.0000 | 0.316 |
| 56 | 5.07 | 0.1718 | 0.5741 | 1.1672 | 0.0000 | 0.277 |
| 57 | 5.26 | 0.1604 | 0.4847 | 0.9730 | 0.0000 | 0.328 |
| 58 | 5.48 | 0.1632 | 0.5200 | 1.0516 | 0.0000 | 0.306 |
| 59 | 5.62 | 0.1676 | 0.5240 | 1.0557 | 0.0000 | 0.304 |
| 60 | 5.77 | 0.0849 | 0.2590 | 0.5204 | 0.0000 | 0.614 |
| 61 | 5.83 | 0.2022 | 0.6480 | 1.3108 | 0.0000 | 0.246 |
| 62 | 5.99 | 0.1630 | 0.5286 | 1.0702 | 0.0000 | 0.301 |
| 63 | 6.17 | 0.1063 | 0.3138 | 0.6282 | 0.0000 | 0.507 |
| 64 | 6.34 | 0.1288 | 0.4013 | 0.8107 | 0.0000 | 0.397 |
| 65 | 6.45 | 0.1337 | 0.4213 | 0.8502 | 0.0000 | 0.378 |
| 66 | 6.54 | 0.1528 | 0.4607 | 0.9260 | 0.0000 | 0.345 |
| 67 | 6.58 | 0.1513 | 0.4655 | 0.9380 | 0.0000 | 0.342 |
| 68 | 6.61 | 0.1319 | 0.3893 | 0.7798 | 0.0000 | 0.409 |
| 69 | 6.70 | 0.0741 | 0.2239 | 0.4501 | 0.0000 | 0.711 |
| 70 | 6.89 | 0.1570 | 0.4918 | 0.9944 | 0.0000 | 0.324 |
| 71 | 6.96 | 0.1623 | 0.4691 | 0.9376 | 0.0000 | 0.339 |
| 72 | 7.04 | 0.1189 | 0.3633 | 0.7317 | 0.0000 | 0.438 |
| 73 | 7.11 | 0.2352 | 0.6781 | 1.3565 | 0.0000 | 0.235 |
| 74 | 7.21 | 0.1472 | 0.4495 | 0.9060 | 0.0000 | 0.354 |
| 75 | 7.27 | 0.1593 | 0.4831 | 0.9718 | 0.0000 | 0.329 |
| 76 | 7.36 | 0.1107 | 0.3155 | 0.6296 | 0.0000 | 0.504 |
| 77 | 7.40 | 0.1352 | 0.3741 | 0.7441 | 0.0000 | 0.425 |
| 78 | 7.66 | 0.1504 | 0.4377 | 0.8770 | 0.0000 | 0.364 |
| 79 | 7.71 | 0.1575 | 0.4366 | 0.8692 | 0.0000 | 0.365 |
| 80 | 7.76 | 0.0950 | 0.2662 | 0.5316 | 0.0000 | 0.598 |
| 81 | 7.79 | 0.1779 | 0.5062 | 1.0108 | 0.0000 | 0.314 |
| 82 | 7.87 | 0.1468 | 0.4084 | 0.8143 | 0.0000 | 0.390 |
| 83 | 8.04 | 0.1126 | 0.3145 | 0.6279 | 0.0005 | 0.505 |
| 84 | 8.07 | 0.0591 | 0.1810 | 0.3680 | 0.0000 | 0.879 |
| 85 | 8.18 | 0.1369 | 0.3820 | 0.7615 | 0.0000 | 0.417 |
| 86 | 8.23 | 0.0950 | 0.2677 | 0.5362 | 0.0006 | 0.593 |
| 87 | 8.37 | 0.2930 | 0.8292 | 1.6540 | 0.0000 | 0.192 |
| 88 | 8.38 | 0.1575 | 0.4257 | 0.8468 | 0.0000 | 0.374 |
| 89 | 8.50 | 0.1900 | 0.5345 | 1.0676 | 0.0001 | 0.298 |
| 90 | 8.53 | 0.2155 | 0.5941 | 1.1814 | 0.0001 | 0.268 |
| 91 | 8.62 | 0.1226 | 0.3311 | 0.6589 | 0.0000 | 0.481 |
| 92 | 8.71 | 0.2096 | 0.5959 | 1.1929 | 0.0000 | 0.267 |
| 93 | 8.83 | 0.1688 | 0.4464 | 0.8847 | 0.0000 | 0.357 |
| 94 | 8.88 | 0.1535 | 0.4313 | 0.8611 | 0.0000 | 0.369 |
| 95 | 9.10 | 0.1104 | 0.3239 | 0.6518 | 0.0001 | 0.491 |
| 96 | 9.14 | 0.1821 | 0.5161 | 1.0312 | 0.0019 | 0.307 |
| 97 | 9.33 | 0.3044 | 0.8727 | 1.7447 | 0.0022 | 0.182 |
| 98 | 9.47 | 0.2520 | 0.6844 | 1.3577 | 0.0000 | 0.233 |
| 99 | 9.69 | 0.2239 | 0.5765 | 1.1362 | 0.0000 | 0.276 |
| 100 | 9.93 | 0.1283 | 0.3481 | 0.6922 | 0.0003 | 0.457 |
| 101 | 9.97 | 0.3843 | 1.0438 | 2.0689 | 0.0013 | 0.152 |
| 102 | 10.11 | 0.3343 | 0.8745 | 1.7256 | 0.0006 | 0.182 |
| 103 | 10.38 | 0.2889 | 0.7041 | 1.3774 | 0.0000 | 0.226 |
| 104 | 10.59 | 0.3447 | 0.8967 | 1.7704 | 0.0000 | 0.177 |
| 105 | 10.95 | 0.2310 | 0.5846 | 1.1499 | 0.0005 | 0.272 |
| 106 | 11.38 | 0.1627 | 0.3938 | 0.7700 | 0.0004 | 0.404 |
| 107 | 11.73 | 0.1338 | 0.3268 | 0.6391 | 0.0039 | 0.481 |
| 108 | 11.82 | 0.1744 | 0.4771 | 0.9466 | 0.0000 | 0.334 |
| 109 | 11.91 | 0.0604 | 0.1628 | 0.3251 | 0.0001 | 0.977 |
| 110 | 12.09 | 0.0439 | 0.1097 | 0.2169 | 0.0000 | 1.45 |
| 111 | 12.51 | 0.2398 | 0.5556 | 1.0755 | 0.0000 | 0.286 |
| 112 | 13.23 | 0.0062 | 0.0156 | 0.0306 | 0.0000 | 10.2 |
| 113 | 13.26 | 0.0068 | 0.0168 | 0.0328 | 0.0000 | 9.48 |
| 114 | 14.04 | 0.0937 | 0.2655 | 0.5423 | 0.0000 | 0.599 |
| 115 | 14.37 | 0.1412 | 0.2958 | 0.5691 | 0.0000 | 0.538 |
| 116 | 14.46 | 0.0254 | 0.0588 | 0.1143 | 0.0815 | 1.13 |
| 117 | 15.02 | 0.0804 | 0.2066 | 0.4103 | 0.0032 | 0.759 |
| 118 | 15.07 | 0.0893 | 0.2523 | 0.5077 | 0.0000 | 0.631 |
| 119 | 15.66 | 0.1203 | 0.2775 | 0.5460 | 0.0000 | 0.573 |
| 120 | 16.10 | 0.0529 | 0.1281 | 0.2508 | 0.0000 | 1.24 |
| 121 | 16.33 | 0.0954 | 0.2229 | 0.4341 | 0.0000 | 0.714 |
| 122 | 16.39 | 0.1105 | 0.2821 | 0.5582 | 0.0002 | 0.564 |
| 123 | 16.54 | 0.0937 | 0.2124 | 0.4107 | 0.0009 | 0.746 |
| 124 | 16.67 | 0.1359 | 0.3990 | 0.8006 | 0.0011 | 0.398 |
| 125 | 17.17 | 0.0896 | 0.2484 | 0.4934 | 0.0019 | 0.636 |
| 126 | 17.24 | 0.2694 | 0.7660 | 1.5244 | 0.0008 | 0.208 |
| 127 | 17.41 | 0.3270 | 0.8718 | 1.7168 | 0.0067 | 0.181 |
| 128 | 17.74 | 0.1056 | 0.2579 | 0.5016 | 0.0000 | 0.617 |
| 129 | 17.76 | 0.0335 | 0.0793 | 0.1537 | 0.0013 | 1.97 |
| 130 | 18.14 | 0.0419 | 0.0869 | 0.1647 | 0.0000 | 1.83 |
| 131 | 18.52 | 0.1007 | 0.2190 | 0.4178 | 0.0000 | 0.727 |
| 132 | 18.58 | 0.1293 | 0.2550 | 0.4778 | 0.0008 | 0.622 |
| 133 | 18.76 | 0.0860 | 0.2051 | 0.3961 | 0.0052 | 0.757 |
| 134 | 18.77 | 0.0806 | 0.1887 | 0.3639 | 0.0008 | 0.840 |
| 135 | 18.86 | 0.0353 | 0.0870 | 0.1692 | 0.0001 | 1.83 |
| 136 | 18.95 | 0.0049 | 0.0115 | 0.0225 | 0.0021 | 11.7 |
| 137 | 19.02 | 0.0193 | 0.0445 | 0.0854 | 0.0000 | 3.58 |
| 138 | 19.08 | 0.0236 | 0.0539 | 0.1039 | 0.0044 | 2.73 |
| 139 | 19.16 | 0.0165 | 0.0386 | 0.0748 | 0.0006 | 4.05 |
| 140 | 19.20 | 0.0102 | 0.0248 | 0.0491 | 0.0024 | 5.86 |
| 141 | 20.43 | 0.1312 | 0.2659 | 0.4979 | 0.1227 | 0.409 |
| 142 | 20.61 | 0.0406 | 0.0925 | 0.1779 | 0.0014 | 1.70 |
| 143 | 20.72 | 0.0709 | 0.1374 | 0.2568 | 0.0008 | 1.15 |
| 144 | 21.85 | 0.0884 | 0.1594 | 0.2903 | 0.0000 | 0.999 |
| 145 | 21.98 | 0.0320 | 0.0580 | 0.1057 | 0.5042 | 0.283 |
| 146 | 25.35 | 0.0087 | 0.0146 | 0.0258 | 0.6975 | 0.224 |
| 147 | 27.56 | 0.0021 | 0.0045 | 0.0104 | 0.0000 | 34.7 |
| 148 | 37.04 | 0.0305 | 0.1039 | 0.2172 | 0.8682 | 0.164 |
| 149 | 38.53 | 0.0837 | 0.2312 | 0.4576 | 0.0000 | 0.688 |
| 150 | 39.42 | 0.1370 | 0.3395 | 0.6500 | 0.0000 | 0.469 |

Over the whole mesh at 300 K, with the branches numbered by frequency and the means weighted by heat capacity:

| Branch | Mean THz | Heat capacity (kJ/(m³ K)) | Mean speed (km/s) | Mean width (THz) | Particle conductivity (mW/(m K)) |
| --- | --- | --- | --- | --- | --- |
| 1 | 0.63 | 18.7 | 0.848 | 0.1475 | 18.4 |
| 2 | 0.76 | 18.7 | 0.791 | 0.1279 | 15.0 |
| 3 | 0.90 | 18.7 | 0.652 | 0.1453 | 8.5 |
| 4 | 0.99 | 19.0 | 0.531 | 0.1432 | 2.8 |
| 5 | 1.07 | 19.0 | 0.451 | 0.1482 | 2.1 |
| 6 | 1.14 | 18.9 | 0.347 | 0.1538 | 1.2 |
| 7 | 1.20 | 18.9 | 0.371 | 0.1473 | 1.2 |
| 8 | 1.27 | 18.9 | 0.388 | 0.1488 | 1.4 |
| 9 | 1.33 | 18.9 | 0.335 | 0.1577 | 0.9 |
| 10 | 1.39 | 18.9 | 0.309 | 0.1717 | 0.9 |
| 11 | 1.45 | 18.9 | 0.328 | 0.1625 | 0.9 |
| 12 | 1.50 | 18.9 | 0.325 | 0.1643 | 0.8 |
| 13 | 1.56 | 18.9 | 0.284 | 0.1691 | 0.7 |
| 14 | 1.61 | 18.9 | 0.241 | 0.1787 | 0.4 |
| 15 | 1.66 | 18.9 | 0.235 | 0.1679 | 0.4 |
| 16 | 1.71 | 18.9 | 0.227 | 0.1787 | 0.4 |
| 17 | 1.75 | 18.9 | 0.241 | 0.1790 | 0.4 |
| 18 | 1.80 | 18.9 | 0.250 | 0.1734 | 0.5 |
| 19 | 1.86 | 18.9 | 0.243 | 0.1908 | 0.4 |
| 20 | 1.90 | 18.9 | 0.205 | 0.2087 | 0.3 |
| 21 | 1.95 | 18.8 | 0.222 | 0.2325 | 0.3 |
| 22 | 2.01 | 18.8 | 0.256 | 0.2476 | 0.3 |
| 23 | 2.08 | 18.8 | 0.257 | 0.2534 | 0.3 |
| 24 | 2.13 | 18.8 | 0.240 | 0.2694 | 0.3 |
| 25 | 2.19 | 18.8 | 0.198 | 0.2944 | 0.2 |
| 26 | 2.26 | 18.8 | 0.214 | 0.2786 | 0.3 |
| 27 | 2.33 | 18.8 | 0.263 | 0.2558 | 0.3 |
| 28 | 2.40 | 18.8 | 0.267 | 0.2587 | 0.3 |
| 29 | 2.46 | 18.8 | 0.243 | 0.2827 | 0.3 |
| 30 | 2.52 | 18.7 | 0.268 | 0.2902 | 0.3 |
| 31 | 2.59 | 18.7 | 0.252 | 0.3218 | 0.3 |
| 32 | 2.68 | 18.7 | 0.303 | 0.3518 | 0.3 |
| 33 | 2.76 | 18.7 | 0.276 | 0.3714 | 0.3 |
| 34 | 2.84 | 18.7 | 0.274 | 0.3908 | 0.3 |
| 35 | 2.90 | 18.7 | 0.251 | 0.3569 | 0.2 |
| 36 | 2.97 | 18.6 | 0.280 | 0.4165 | 0.2 |
| 37 | 3.03 | 18.6 | 0.276 | 0.4209 | 0.2 |
| 38 | 3.10 | 18.6 | 0.312 | 0.4290 | 0.3 |
| 39 | 3.20 | 18.6 | 0.279 | 0.4954 | 0.2 |
| 40 | 3.26 | 18.6 | 0.266 | 0.4252 | 0.2 |
| 41 | 3.35 | 18.6 | 0.271 | 0.4305 | 0.2 |
| 42 | 3.43 | 18.5 | 0.202 | 0.4257 | 0.1 |
| 43 | 3.51 | 18.5 | 0.207 | 0.4426 | 0.1 |
| 44 | 3.61 | 18.5 | 0.206 | 0.5117 | 0.1 |
| 45 | 3.68 | 18.5 | 0.221 | 0.5040 | 0.1 |
| 46 | 3.75 | 18.4 | 0.282 | 0.4873 | 0.2 |
| 47 | 3.85 | 18.4 | 0.300 | 0.6482 | 0.2 |
| 48 | 3.99 | 18.4 | 0.178 | 0.5060 | 0.1 |
| 49 | 4.09 | 18.3 | 0.159 | 0.6358 | 0.0 |
| 50 | 4.28 | 18.3 | 0.234 | 0.7438 | 0.1 |
| 51 | 4.41 | 18.2 | 0.221 | 0.9594 | 0.1 |
| 52 | 4.50 | 18.2 | 0.177 | 0.8770 | 0.0 |
| 53 | 4.68 | 18.1 | 0.219 | 0.7763 | 0.1 |
| 54 | 4.86 | 18.1 | 0.204 | 0.4770 | 0.1 |
| 55 | 4.96 | 18.0 | 0.256 | 0.4332 | 0.2 |
| 56 | 5.25 | 17.9 | 0.198 | 0.5303 | 0.1 |
| 57 | 5.41 | 17.9 | 0.490 | 0.5562 | 0.7 |
| 58 | 5.57 | 17.8 | 0.355 | 0.5064 | 0.3 |
| 59 | 5.75 | 17.7 | 0.304 | 0.4889 | 0.3 |
| 60 | 5.83 | 17.7 | 0.231 | 0.4228 | 0.2 |
| 61 | 5.97 | 17.6 | 0.376 | 0.5132 | 0.3 |
| 62 | 6.09 | 17.6 | 0.294 | 0.4446 | 0.2 |
| 63 | 6.23 | 17.5 | 0.355 | 0.3997 | 0.4 |
| 64 | 6.36 | 17.4 | 0.277 | 0.4340 | 0.2 |
| 65 | 6.44 | 17.4 | 0.249 | 0.4087 | 0.2 |
| 66 | 6.54 | 17.4 | 0.239 | 0.4204 | 0.2 |
| 67 | 6.63 | 17.3 | 0.196 | 0.3478 | 0.1 |
| 68 | 6.69 | 17.3 | 0.236 | 0.3677 | 0.2 |
| 69 | 6.80 | 17.2 | 0.261 | 0.4019 | 0.2 |
| 70 | 6.91 | 17.2 | 0.233 | 0.4648 | 0.1 |
| 71 | 7.00 | 17.1 | 0.236 | 0.4747 | 0.1 |
| 72 | 7.06 | 17.1 | 0.231 | 0.4762 | 0.1 |
| 73 | 7.14 | 17.1 | 0.217 | 0.5577 | 0.1 |
| 74 | 7.24 | 17.0 | 0.238 | 0.4922 | 0.1 |
| 75 | 7.33 | 17.0 | 0.177 | 0.4053 | 0.1 |
| 76 | 7.41 | 16.9 | 0.212 | 0.3826 | 0.2 |
| 77 | 7.48 | 16.9 | 0.266 | 0.4380 | 0.2 |
| 78 | 7.63 | 16.8 | 0.166 | 0.4264 | 0.1 |
| 79 | 7.69 | 16.8 | 0.130 | 0.3540 | 0.1 |
| 80 | 7.77 | 16.7 | 0.113 | 0.3315 | 0.0 |
| 81 | 7.83 | 16.7 | 0.143 | 0.4442 | 0.0 |
| 82 | 7.90 | 16.7 | 0.133 | 0.3918 | 0.1 |
| 83 | 8.03 | 16.6 | 0.135 | 0.2790 | 0.1 |
| 84 | 8.08 | 16.6 | 0.122 | 0.2679 | 0.1 |
| 85 | 8.19 | 16.5 | 0.149 | 0.3771 | 0.1 |
| 86 | 8.24 | 16.5 | 0.143 | 0.3475 | 0.1 |
| 87 | 8.33 | 16.4 | 0.183 | 0.5928 | 0.1 |
| 88 | 8.42 | 16.4 | 0.117 | 0.3970 | 0.0 |
| 89 | 8.51 | 16.3 | 0.158 | 0.5442 | 0.1 |
| 90 | 8.57 | 16.3 | 0.196 | 0.4082 | 0.1 |
| 91 | 8.65 | 16.2 | 0.215 | 0.4652 | 0.1 |
| 92 | 8.76 | 16.2 | 0.260 | 0.5622 | 0.1 |
| 93 | 8.85 | 16.1 | 0.133 | 0.4707 | 0.0 |
| 94 | 8.96 | 16.1 | 0.226 | 0.4964 | 0.1 |
| 95 | 9.07 | 16.0 | 0.157 | 0.4662 | 0.1 |
| 96 | 9.15 | 15.9 | 0.215 | 0.5475 | 0.1 |
| 97 | 9.27 | 15.9 | 0.251 | 0.8017 | 0.1 |
| 98 | 9.40 | 15.8 | 0.273 | 0.6145 | 0.1 |
| 99 | 9.76 | 15.6 | 0.223 | 0.5325 | 0.1 |
| 100 | 9.88 | 15.5 | 0.197 | 0.4386 | 0.1 |
| 101 | 9.96 | 15.4 | 0.281 | 0.6168 | 0.1 |
| 102 | 10.15 | 15.3 | 0.404 | 0.9080 | 0.2 |
| 103 | 10.35 | 15.2 | 0.172 | 0.7646 | 0.0 |
| 104 | 10.77 | 14.9 | 0.377 | 0.7781 | 0.2 |
| 105 | 10.95 | 14.8 | 0.280 | 0.4952 | 0.2 |
| 106 | 11.41 | 14.5 | 0.105 | 0.4628 | 0.0 |
| 107 | 11.74 | 14.3 | 0.114 | 0.2506 | 0.1 |
| 108 | 11.89 | 14.2 | 0.088 | 0.2255 | 0.0 |
| 109 | 11.96 | 14.1 | 0.199 | 0.2875 | 0.1 |
| 110 | 12.10 | 14.0 | 0.073 | 0.1059 | 0.0 |
| 111 | 12.56 | 13.7 | 0.195 | 0.6419 | 0.1 |
| 112 | 13.23 | 13.3 | 0.004 | 0.0133 | 0.0 |
| 113 | 13.27 | 13.2 | 0.010 | 0.0274 | 0.0 |
| 114 | 14.01 | 12.7 | 0.244 | 0.2815 | 0.2 |
| 115 | 14.39 | 12.4 | 0.119 | 0.3464 | 0.0 |
| 116 | 14.46 | 12.4 | 0.067 | 0.1367 | 0.0 |
| 117 | 14.96 | 12.0 | 0.289 | 0.2109 | 0.3 |
| 118 | 15.17 | 11.9 | 0.317 | 0.2198 | 0.3 |
| 119 | 15.65 | 11.6 | 0.070 | 0.2656 | 0.0 |
| 120 | 16.17 | 11.2 | 0.181 | 0.1620 | 0.1 |
| 121 | 16.27 | 11.1 | 0.159 | 0.2895 | 0.1 |
| 122 | 16.43 | 11.0 | 0.234 | 0.2662 | 0.2 |
| 123 | 16.56 | 10.9 | 0.269 | 0.3982 | 0.2 |
| 124 | 16.71 | 10.8 | 0.267 | 0.3711 | 0.2 |
| 125 | 17.19 | 10.5 | 0.251 | 0.4165 | 0.2 |
| 126 | 17.40 | 10.3 | 0.372 | 0.7072 | 0.2 |
| 127 | 17.55 | 10.2 | 0.380 | 0.5284 | 0.2 |
| 128 | 17.76 | 10.1 | 0.085 | 0.1080 | 0.0 |
| 129 | 17.88 | 10.0 | 0.442 | 0.4109 | 0.3 |
| 130 | 18.18 | 9.8 | 0.136 | 0.1531 | 0.1 |
| 131 | 18.41 | 9.7 | 0.099 | 0.2066 | 0.0 |
| 132 | 18.59 | 9.5 | 0.216 | 0.1771 | 0.2 |
| 133 | 18.75 | 9.4 | 0.123 | 0.1218 | 0.1 |
| 134 | 18.82 | 9.4 | 0.242 | 0.1188 | 0.4 |
| 135 | 18.93 | 9.3 | 0.095 | 0.0481 | 0.1 |
| 136 | 18.97 | 9.3 | 0.155 | 0.0478 | 0.4 |
| 137 | 19.07 | 9.2 | 0.092 | 0.0532 | 0.1 |
| 138 | 19.13 | 9.2 | 0.216 | 0.0541 | 0.6 |
| 139 | 19.22 | 9.1 | 0.093 | 0.0583 | 0.2 |
| 140 | 19.42 | 9.0 | 0.824 | 0.2570 | 1.7 |
| 141 | 20.46 | 8.3 | 0.647 | 0.3219 | 0.8 |
| 142 | 20.69 | 8.2 | 0.209 | 0.1355 | 0.3 |
| 143 | 20.80 | 8.1 | 0.388 | 0.1224 | 1.0 |
| 144 | 21.96 | 7.4 | 0.176 | 0.2912 | 0.1 |
| 145 | 22.16 | 7.3 | 0.535 | 0.3261 | 0.5 |
| 146 | 25.41 | 5.6 | 0.328 | 0.4417 | 0.2 |
| 147 | 27.56 | 4.6 | 0.010 | 0.0041 | 0.0 |
| 148 | 37.09 | 1.8 | 0.324 | 0.7499 | 0.0 |
| 149 | 38.59 | 1.5 | 0.159 | 1.9432 | 0.0 |
| 150 | 39.52 | 1.4 | 0.280 | 0.9218 | 0.0 |

The heat capacity comes to 2.31 MJ/(m³ K), and the last column to 0.0816 W/(m K). The mean mode moves at 0.25 km/s and has a width of 0.37 THz, against a mean spacing between branches of 39.62/150 = 0.26 THz. Weighted by the particle conductivity, the median speed is 0.99 km/s, the median lifetime 1.4 ps and the median mean free path 1.2 nm.

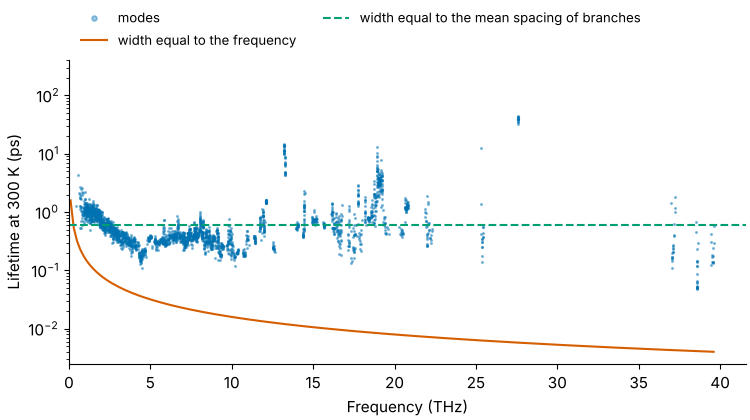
The lifetimes at 300 K of 2,500 modes of S72, picked at random from the mesh's distinct wave vectors. Modes below the dashed line overlap their neighbours, as do some above it where branches crowd. Below the solid line a mode would hardly oscillate, and none of those drawn lies there.

#### The conductivity

Conductivities are in W/(m K). x, y and z are the Cartesian axes in which the conventional cell's unit vectors are a = (1.000, 0.000, 0.000), b = (0.361, 0.932, 0.000), c = (0.352, 0.032, 0.935).

| T (K) | xx | yy | zz | yz | xz | xy | Mean as particles | Mean between branches | Mean in total | Width ÷ frequency, capped at 100%, mean by heat capacity |
| --- | --- | --- | --- | --- | --- | --- | --- | --- | --- | --- |
| 50 | 0.585 | 0.508 | 0.552 | −0.057 | 0.054 | −0.042 | 0.464 | 0.084 | 0.548 | 1.8% |
| 100 | 0.461 | 0.358 | 0.387 | −0.023 | 0.035 | −0.015 | 0.217 | 0.185 | 0.402 | 3.5% |
| 150 | 0.460 | 0.348 | 0.378 | −0.012 | 0.030 | −0.008 | 0.147 | 0.249 | 0.396 | 4.9% |
| 200 | 0.472 | 0.359 | 0.391 | −0.007 | 0.027 | −0.004 | 0.114 | 0.293 | 0.407 | 6.1% |
| 300 | 0.495 | 0.387 | 0.421 | 0.000 | 0.024 | −0.002 | 0.082 | 0.353 | 0.435 | 8.4% |
| 400 | 0.514 | 0.412 | 0.448 | 0.006 | 0.021 | 0.000 | 0.064 | 0.394 | 0.458 | 10.7% |
| 500 | 0.530 | 0.434 | 0.470 | 0.010 | 0.020 | 0.001 | 0.053 | 0.425 | 0.478 | 13.0% |
| 600 | 0.544 | 0.454 | 0.489 | 0.013 | 0.019 | 0.002 | 0.045 | 0.451 | 0.496 | 15.4% |
| 750 | 0.564 | 0.481 | 0.515 | 0.018 | 0.017 | 0.004 | 0.037 | 0.483 | 0.520 | 18.9% |
| 900 | 0.582 | 0.505 | 0.538 | 0.022 | 0.016 | 0.006 | 0.031 | 0.510 | 0.542 | 22.5% |

At 300 K the principal values are 0.387, 0.415 and 0.502, and the terms between branches give 81% of the mean. From 300 to 600 K the mean goes as T to the power 0.19, where particles with a classical heat capacity would give −1. The value at 50 K hangs on few modes, and is the least sure.

With the heat capacity C, the mean conductivity gives the diffusivity κ/C, which sets how fast a change of temperature spreads, and the effusivity √(κC), which sets how much heat a surface takes up.

| T (K) | κ (W/(m K)) | C (MJ/(m³ K)) | Diffusivity (mm²/s) | Effusivity (W √s/(m² K)) |
| --- | --- | --- | --- | --- |
| 100 | 0.402 | 1.27 | 0.315 | 720 |
| 300 | 0.435 | 2.31 | 0.188 | 1000 |
| 600 | 0.496 | 2.67 | 0.186 | 1150 |

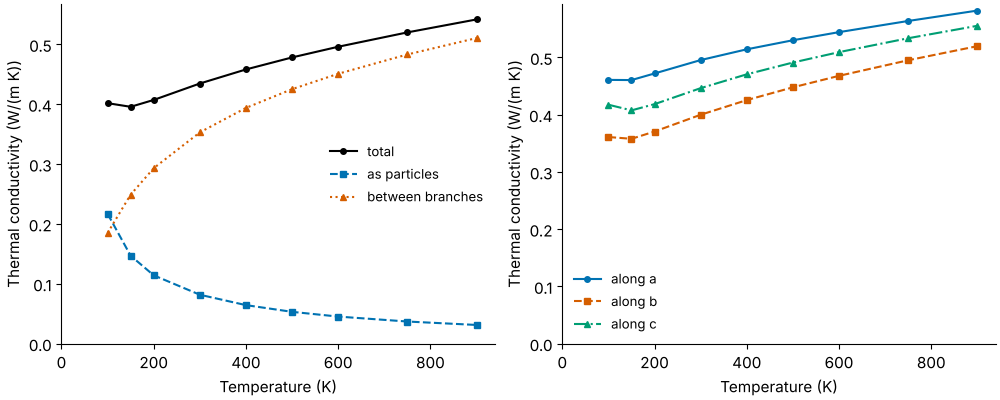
The lattice's thermal conductivity of S72, from the first run (on a mesh, with Lorentzian lines), as the mean over directions with its two parts (left), and in total along the conventional cell's axes (right).

#### Which phonons carry it

| Frequency (THz) | Particle conductivity at 300 K (mW/(m K)) |
| --- | --- |
| 0.00 to 1.98 | 58.0 |
| 1.98 to 3.96 | 6.3 |
| 3.96 to 5.94 | 2.4 |
| 5.94 to 7.92 | 3.2 |
| 7.92 to 9.90 | 1.4 |
| 9.90 to 11.88 | 0.8 |
| 11.88 to 13.86 | 0.2 |
| 13.86 to 15.84 | 0.9 |
| 15.84 to 17.82 | 1.4 |
| 17.82 to 19.80 | 4.1 |
| 19.80 to 21.79 | 2.1 |
| 21.79 to 23.77 | 0.6 |
| 23.77 to 25.75 | 0.2 |
| 25.75 to 27.73 | 0.0 |
| 27.73 to 29.71 | 0.0 |
| 29.71 to 31.69 | 0.0 |
| 31.69 to 33.67 | 0.0 |
| 33.67 to 35.65 | 0.0 |
| 35.65 to 37.63 | 0.0 |
| 37.63 to 39.61 | 0.0 |

| Mean free path up to (nm) | Share of the particle conductivity |
| --- | --- |
| 0.060 | 1.3% |
| 0.12 | 7.3% |
| 0.24 | 18.1% |
| 0.48 | 31.5% |
| 0.96 | 44.5% |
| 1.9 | 56.7% |
| 3.9 | 65.3% |
| 7.7 | 89.3% |

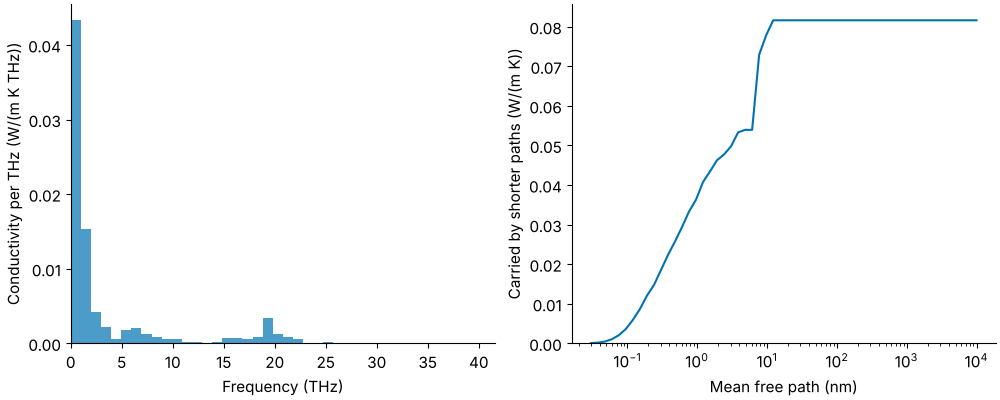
Which phonons of S72 carry the particle part of the conductivity at 300 K, by frequency (left) and accumulated over mean free path (right). Half of it comes from under 0.9 THz, and half from paths shorter than 1.2 nm.

Walls a distance L apart add a rate of about v/L to each mode. This is the mean conductivity with them, taking the terms between branches as unchanged, beside that of an isotopically pure crystal.

| T (K) | Large crystal | L = 10 nm | L = 30 nm | L = 100 nm | L = 1,000 nm | No isotopes |
| --- | --- | --- | --- | --- | --- | --- |
| 100 | 0.402 | 0.309 | 0.348 | 0.379 | 0.399 | 0.402 |
| 300 | 0.435 | 0.418 | 0.427 | 0.432 | 0.434 | 0.437 |
| 600 | 0.496 | 0.491 | 0.494 | 0.495 | 0.496 | 0.499 |

#### Convergence

At 300 K, as means over directions in W/(m K):

| Run | Wave vectors | Range of the constants (Å) | As particles | Between branches | Total |
| --- | --- | --- | --- | --- | --- |
| Main | 80 | 5.39 | 0.082 | 0.353 | 0.435 |
| Coarser mesh | 36 | 5.39 | 0.064 | 0.349 | 0.413 |
| Coarser mesh and shorter range | 36 | 4.42 | 0.077 | 0.344 | 0.421 |

The runs' differences give an error bar on the mean at 300 K. Where the finer mesh gives more, what a mesh misses is taken to go as its spacing.

| Source | Arithmetic | Change (W/(m K)) |
| --- | --- | --- |
| Mesh, carried on to an endless one | (0.435 − 0.413)/(∛(80/36) − 1) | 0.072 |
| Range of the constants | 0.421 − 0.413 | 0.008 |

The root of the sum of their squares is 0.072 W/(m K).

A finite mesh misses the longest sound waves, and relaxation times treat collisions that keep the crystal momentum as if they resisted the flow. Both tend to make the value too low, and leaving out four-phonon scattering and defects makes it too high.

### The polymorph's values

At 300 K the mean is 0.43 ± 0.07 W/(m K). That bar is the mean's alone, and covers the mesh and the range of the third-order constants, but those constants weren't tested against DFT for S72. It doesn't cover the harmonic supercell's size, four-phonon scattering, the shift of frequencies with temperature or defects, which may matter more.

At 300 K S72 conducts 0.495, 0.400 and 0.446 W/(m K) along its conventional axes a, b and c. Half of its particle part comes from mean free paths under 1.2 nm, and grains of 30 nm would bring the mean down to 0.427 W/(m K).

In S72 the modes' widths at 300 K average 8% of their frequencies, counting none as over 100%, and modes wider than their frequency hold 0.0% of the heat capacity. The theory takes the widths to be small, so the value is far rougher than its bar. With the force constants interpolated between the supercell's own wave vectors, S72 has imaginary modes down to 0.22i THz, which are left out of any sum that meets them. At q = (0, 1/8, 1/8) in the conventional cell's reciprocal axes, interpolation gives 0.22i THz, and a supercell that holds that wave vector gives 0.23 THz. So that mode is an artefact of the interpolation. The potential has no spins, so magnetic order, its heat capacity and its coupling to the lattice are left out. In S72 45% of the rms force at 300 K isn't harmonic, so its values at that temperature and above are rough. No separate long-range electric term is added to the phonons, so the splitting of longitudinal from transverse optical modes is missing at Γ and rough near it. The values are for a perfect crystal, and assume that the phase survives at each temperature.

The terms between branches here have Lorentzian lines, which overstate the pairs of modes that lie far apart in frequency. A rough test took the modes as damped oscillators instead, with 16 wave vectors, a small supercell and the widths found before. At 300 K it lowers the mean conductivity of S72 by 15%, or 17% in the worst direction. So the values with Lorentzians are probably too high by about that much, which their bars don't cover.

Further known sources of error: the Lorentzian lines, which overstate the terms between branches.

## Inelastic neutron scattering of polymorph S72

The phonons here are calculated in the learned interatomic potential that was used for the structure search.

A neutron that creates a phonon loses that phonon's energy, so the scattering at each momentum transfer Q maps the spectrum. For one mode of angular frequency ω and eigenvector e, the strength is |Σ b·exp(−Q·U·Q/2)·(Q·e)/√m|²·(n + 1)·ħ/(2ω). Σ runs over the primitive cell's N atoms, b is the natural element's coherent scattering length in pymatgen's table, U the atom's mean square displacement, m its mass and n the mode's occupation. The dynamical matrix is taken at Q with the atoms' positions in its phases, so e already holds the phase factor through which the atoms interfere. S(Q, E) is the sum of the strengths in an energy bin, averaged over the directions of Q, and divided by N and by the bin's width. Modes under 0.1 THz are left out.

### Polymorph S72

The phonons are the learned potential's, from a supercell of 3000 atoms. In each of 40 shells of Q, 0.25 1/Å thick, 100 vectors were drawn at random. The table gives S(Q, E) in thousandths of fm² per meV and atom, averaged over ranges of Q in 1/Å. Empty rows are skipped. Below the optical modes the scattering comes from few of the vectors, and is the least sure. Warming fills the low modes, but its thermal factor also weakens every one-phonon line, so the warm spectrum can lie under the cold one at high energies.

| Energy (meV) | 20 K, Q 0 to 2 | 20 K, Q 2 to 4 | 20 K, Q 4 to 6 | 20 K, Q 6 to 8 | 20 K, Q 8 to 10 | 300 K, Q 2 to 10 |
| --- | --- | --- | --- | --- | --- | --- |
| 0.0 to 2.6 | 2.3 | 22.5 | 72.9 | 104.9 | 136.9 | 345.4 |
| 2.6 to 5.2 | 11.8 | 90.6 | 232.6 | 394.9 | 550.3 | 620.5 |
| 5.2 to 7.7 | 8.9 | 97.9 | 230.2 | 401.8 | 545.2 | 458.3 |
| 7.7 to 10.3 | 7.8 | 68.3 | 160.9 | 280.6 | 370.9 | 240.6 |
| 10.3 to 12.9 | 4.5 | 48.6 | 111.0 | 182.2 | 259.1 | 137.4 |
| 12.9 to 15.5 | 3.2 | 37.1 | 86.2 | 146.2 | 208.2 | 101.8 |
| 15.5 to 18.1 | 1.7 | 19.3 | 45.1 | 72.7 | 105.2 | 47.8 |
| 18.1 to 20.7 | 1.7 | 12.6 | 31.4 | 54.9 | 71.8 | 31.5 |
| 20.7 to 23.2 | 0.9 | 7.3 | 17.6 | 31.9 | 42.9 | 18.0 |
| 23.2 to 25.8 | 1.8 | 11.9 | 29.2 | 51.3 | 71.4 | 26.6 |
| 25.8 to 28.4 | 2.5 | 16.7 | 41.8 | 70.1 | 95.2 | 30.8 |
| 28.4 to 31.0 | 3.0 | 17.4 | 43.3 | 72.9 | 103.1 | 32.6 |
| 31.0 to 33.6 | 2.1 | 16.8 | 40.6 | 71.2 | 98.4 | 30.1 |
| 33.6 to 36.1 | 2.8 | 15.3 | 38.4 | 67.5 | 90.5 | 27.3 |
| 36.1 to 38.7 | 2.5 | 10.9 | 28.9 | 50.9 | 71.3 | 19.7 |
| 38.7 to 41.3 | 1.4 | 5.8 | 14.8 | 25.4 | 37.4 | 9.9 |
| 41.3 to 43.9 | 0.7 | 3.5 | 9.2 | 16.1 | 23.4 | 7.0 |
| 43.9 to 46.5 | 0.7 | 2.6 | 8.0 | 13.3 | 18.5 | 5.4 |
| 46.5 to 49.1 | 0.7 | 2.8 | 8.1 | 14.6 | 18.7 | 4.0 |
| 49.1 to 51.6 | 1.1 | 4.0 | 11.6 | 19.2 | 25.1 | 5.3 |
| 51.6 to 54.2 | 0.3 | 1.3 | 3.8 | 6.4 | 7.9 | 1.6 |
| 54.2 to 56.8 | 0.5 | 2.7 | 7.1 | 10.2 | 12.3 | 1.3 |
| 56.8 to 59.4 | 0.1 | 1.6 | 3.5 | 5.8 | 9.0 | 2.6 |
| 59.4 to 62.0 | 0.5 | 2.4 | 8.3 | 14.0 | 19.6 | 4.8 |
| 62.0 to 64.5 | 0.2 | 1.3 | 4.5 | 6.4 | 10.0 | 2.8 |
| 64.5 to 67.1 | 0.3 | 2.5 | 5.9 | 10.8 | 15.5 | 4.2 |
| 67.1 to 69.7 | 0.6 | 4.4 | 11.5 | 19.6 | 28.5 | 8.1 |
| 69.7 to 72.3 | 0.3 | 2.0 | 4.9 | 8.0 | 12.4 | 3.1 |
| 72.3 to 74.9 | 0.4 | 2.9 | 7.9 | 12.8 | 18.4 | 5.0 |
| 74.9 to 77.5 | 0.6 | 2.7 | 7.5 | 13.5 | 18.9 | 4.6 |
| 77.5 to 80.0 | 1.1 | 5.6 | 19.6 | 28.8 | 40.0 | 7.6 |
| 80.0 to 82.6 | 0.1 | 0.6 | 1.5 | 2.6 | 3.8 | 0.9 |
| 82.6 to 85.2 | 0.1 | 0.7 | 1.2 | 2.5 | 4.0 | 1.1 |
| 85.2 to 87.8 | 0.4 | 1.4 | 4.1 | 7.8 | 9.5 | 2.3 |
| 90.4 to 93.0 | 0.3 | 1.5 | 3.2 | 6.3 | 8.6 | 1.8 |
| 103.3 to 105.9 | 0.1 | 0.7 | 1.0 | 2.4 | 2.8 | 0.8 |
| 113.6 to 116.2 | 0.2 | 0.5 | 2.1 | 2.7 | 3.4 | 0.4 |
| 152.3 to 154.9 | 0.1 | 1.5 | 2.2 | 4.7 | 6.5 | 1.0 |
| 157.5 to 160.1 | 0.1 | 1.2 | 2.0 | 4.1 | 5.9 | 0.6 |
| 162.7 to 165.2 | 0.1 | 1.4 | 2.0 | 3.7 | 6.0 | 0.7 |

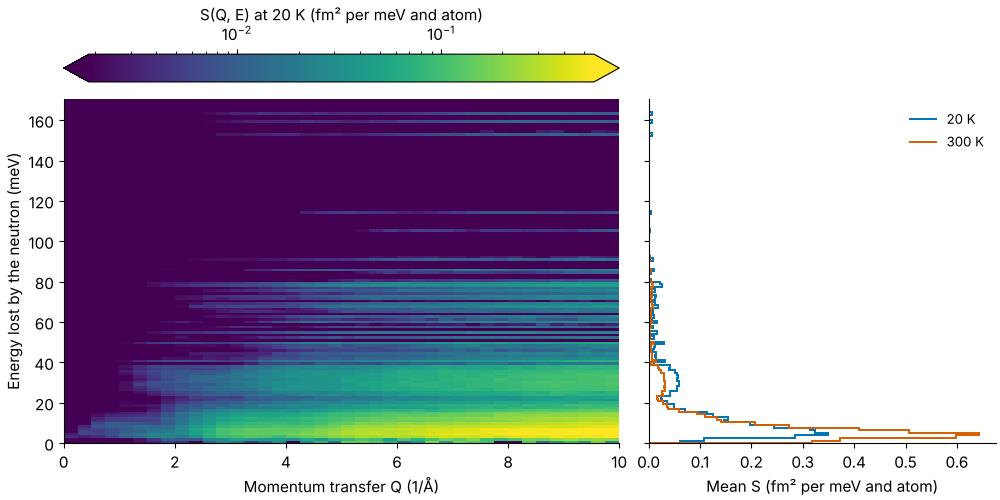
The coherent one-phonon scattering by a powder of S72 at 20 K (left, on a logarithmic scale), and its mean over Q from 2 to 10 1/Å at two temperatures (right). The speckle comes from sampling 100 vectors in each shell of Q.

These are the peaks of the mean spectrum at 20 K. A peak is a bin, 1.29 meV wide, that stands over three combined standard errors above the dip between it and any higher one. The search starts after the first bin that lies wholly above 0.1 THz, and at most the ten highest are listed.

| Energy (meV) | THz | S (fm² per meV and atom) | Standard error of S over ten batches of directions |
| --- | --- | --- | --- |
| 4.5 | 1.09 | 0.3487 | ±0.0029 |
| 12.3 | 2.97 | 0.1546 | ±0.0013 |
| 30.3 | 7.34 | 0.0595 | ±0.0007 |
| 40.7 | 9.83 | 0.0319 | ±0.0003 |
| 49.7 | 12.02 | 0.0299 | ±0.0004 |
| 54.9 | 13.27 | 0.0162 | ±0.0002 |
| 60.0 | 14.52 | 0.0159 | ±0.0005 |
| 67.8 | 16.39 | 0.0190 | ±0.0002 |
| 72.9 | 17.64 | 0.0146 | ±0.0002 |
| 78.1 | 18.89 | 0.0258 | ±0.0002 |

### Limits

As a test, six supercells were drawn from the harmonic phonons' own distribution of displacements, with zero-point motion. This is the rms force that the harmonic constants miss in them, as a share of the whole, at the first of 100, 300 and 600 K where it passes 40%. The test's supercell is smaller than the phonons', and has harmonic constants of its own. A large share need not shift an element's mean frequency much.

| T (K) | All atoms of S72 | C | F | Na | Si | Mn | Se | Pt | Pb |
| --- | --- | --- | --- | --- | --- | --- | --- | --- | --- |
| 300 | 45% | 36% | 53% | 44% | 26% | 27% | 42% | 21% | 44% |

The bars cover the sampling alone. Incoherent scattering, absorption, scattering by several phonons and the modes' widths are left out, as is which Q and E an instrument can reach. With the force constants interpolated between the supercell's own wave vectors, S72 has imaginary modes down to 0.22i THz, which are left out of any sum that meets them. At q = (0, 1/8, 1/8) in the conventional cell's reciprocal axes, interpolation gives 0.22i THz, and a supercell that holds that wave vector gives 0.23 THz. So that mode is an artefact of the interpolation. In S72 45% of the rms force at 300 K isn't harmonic, so its values at that temperature and above are rough. No separate long-range electric term is added to the phonons, so the splitting of longitudinal from transverse optical modes is missing at Γ and rough near it. The potential has no spins, and magnetic scattering is left out.

## Powder patterns and thermal motion of polymorph S72

DFT here is VASP in r²SCAN+rVV10.

The phonons here are calculated in the learned interatomic potential that was used for the structure search.

A powder pattern is how a laboratory would recognise the phase. The lines' places follow from the cell by Bragg's law, λ = 2d sin θ, and their strengths from the structure factor F = Σ f·exp(−2π² g·U·g)·exp(2πi g·r), summed over the atoms. Here g is the reciprocal vector of length 1/d, r an atom's place, U its tensor of mean square displacements, and f its scattering strength. For X-rays f starts at the atomic number and falls with sin θ/λ, and for neutrons it's a fixed length, which doesn't grow with the atomic number. Both come from standard tables for neutral, natural atoms. The wavelength is set to λ = 1.5406 Å (copper Kα₁) throughout.

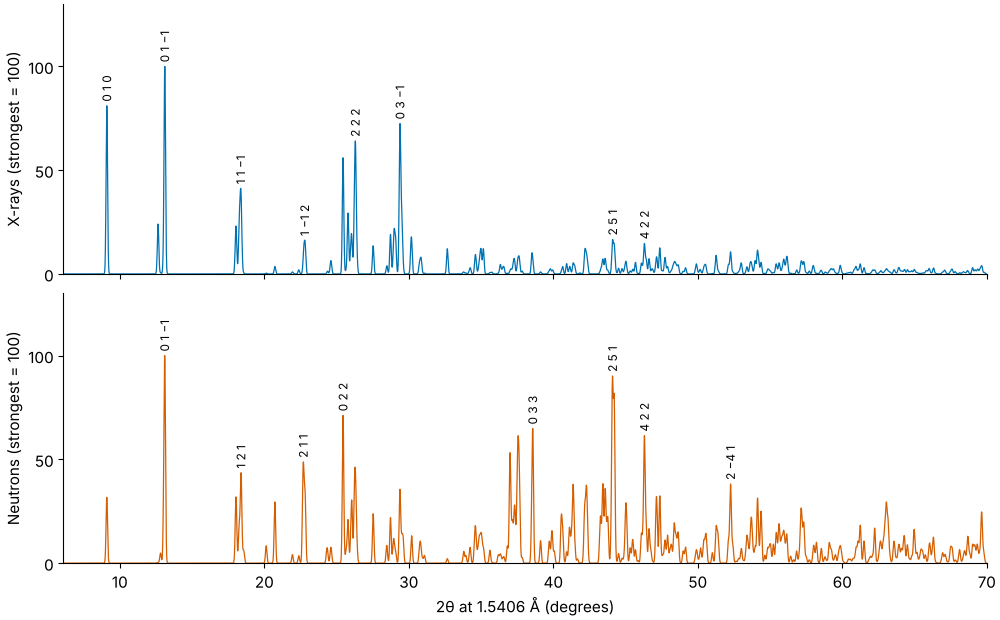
The calculated powder pattern of S72, for X-rays (top) and neutrons (bottom). Lines are given a full width of 0.12°, and some strong peaks are labelled, in the conventional cell of S72, by the reflection that adds the most at their top.

### Polymorph S72

DFT's static cell, in P1, has a = 7.790, b = 10.277 and c = 10.315 Å, with α = 81.4°, β = 69.4° and γ = 68.9°. The thermal strain comes from the learned potential's phonons in twelve strained cells. To first order it is the elastic compliance times Σ E·γ/V, where E is a mode's energy with its zero-point part, γ its Grüneisen tensor and V the volume. At 300 K that gives 0.62%, 1.49% and 0.93% along a, b and c. The cell then has a = 7.839, b = 10.429 and c = 10.412 Å, with α = 80.7°, β = 69.0° and γ = 68.7°, which is 2.6% larger in volume. The fractional coordinates are left as DFT's.

#### Thermal motion

An atom of mass m has U = Σ E·e·e*/(m·ω²), averaged over the mesh's wave vectors and summed over the branches, where E is a mode's energy with its zero-point part and e the atom's part of its eigenvector. These come from the learned potential's harmonic phonons, on a mesh of 8×6×6. A finite mesh misses a little of the longest waves' motion. At 300 K the distinct sites have the following, in Å², with B = 8π²U for the mean.

| Element and Wyckoff letter | x | y | z | Least U | Middle | Greatest | Mean U | B |
| --- | --- | --- | --- | --- | --- | --- | --- | --- |
| C a | 0.1839 | 0.9381 | 0.5227 | 0.0236 | 0.0325 | 0.0678 | 0.0413 | 3.26 |
| F a | 0.5818 | 0.8850 | 0.1278 | 0.0112 | 0.0262 | 0.0436 | 0.0270 | 2.13 |
| F a | 0.9649 | 0.3680 | 0.6372 | 0.0100 | 0.0201 | 0.0390 | 0.0230 | 1.82 |
| F a | 0.4667 | 0.1183 | 0.8699 | 0.0113 | 0.0202 | 0.0398 | 0.0238 | 1.88 |
| F a | 0.0952 | 0.6239 | 0.3688 | 0.0102 | 0.0213 | 0.0401 | 0.0239 | 1.88 |
| F a | 0.1000 | 0.8462 | 0.5242 | 0.0321 | 0.0479 | 0.1597 | 0.0799 | 6.31 |
| F a | 0.4726 | 0.4615 | 0.1653 | 0.0132 | 0.0222 | 0.0299 | 0.0218 | 1.72 |
| F a | 0.3174 | 0.8848 | 0.5836 | 0.0486 | 0.0551 | 0.0698 | 0.0578 | 4.57 |
| F a | 0.0392 | 0.3319 | 0.0535 | 0.0131 | 0.0235 | 0.0280 | 0.0215 | 1.70 |
| F a | 0.0770 | 0.5569 | 0.8468 | 0.0136 | 0.0213 | 0.0321 | 0.0223 | 1.76 |
| F a | 0.8838 | 0.0956 | 0.3764 | 0.0212 | 0.0440 | 0.0517 | 0.0389 | 3.07 |
| F a | 0.4514 | 0.6564 | 0.9449 | 0.0140 | 0.0246 | 0.0283 | 0.0223 | 1.76 |
| F a | 0.6859 | 0.0222 | 0.5864 | 0.0238 | 0.0367 | 0.0588 | 0.0397 | 3.14 |
| F a | 0.6078 | 0.2781 | 0.5883 | 0.0224 | 0.0301 | 0.0628 | 0.0385 | 3.04 |
| F a | 0.0033 | 0.8610 | 0.1953 | 0.0141 | 0.0162 | 0.0289 | 0.0197 | 1.56 |
| F a | 0.4785 | 0.6924 | 0.3639 | 0.0157 | 0.0167 | 0.0270 | 0.0198 | 1.57 |
| F a | 0.0448 | 0.1455 | 0.8343 | 0.0141 | 0.0146 | 0.0273 | 0.0187 | 1.47 |
| F a | 0.8089 | 0.5376 | 0.4612 | 0.0107 | 0.0203 | 0.0662 | 0.0324 | 2.56 |
| F a | 0.7408 | 0.0294 | 0.9524 | 0.0115 | 0.0188 | 0.0400 | 0.0235 | 1.85 |
| F a | 0.3067 | 0.9735 | 0.0447 | 0.0117 | 0.0223 | 0.0561 | 0.0300 | 2.37 |
| F a | 0.2521 | 0.4561 | 0.5432 | 0.0109 | 0.0193 | 0.0546 | 0.0283 | 2.23 |
| F a | 0.7302 | 0.3851 | 0.3018 | 0.0133 | 0.0267 | 0.0473 | 0.0291 | 2.30 |
| F a | 0.9070 | 0.6294 | 0.6266 | 0.0180 | 0.0346 | 0.0524 | 0.0350 | 2.77 |
| F a | 0.6257 | 0.8727 | 0.8882 | 0.0152 | 0.0366 | 0.0440 | 0.0319 | 2.52 |
| F a | 0.7614 | 0.2084 | 0.1174 | 0.0131 | 0.0286 | 0.0475 | 0.0297 | 2.35 |
| F a | 0.1172 | 0.7991 | 0.8894 | 0.0132 | 0.0281 | 0.0448 | 0.0287 | 2.27 |
| F a | 0.4234 | 0.1319 | 0.1090 | 0.0165 | 0.0360 | 0.0431 | 0.0319 | 2.51 |
| F a | 0.1505 | 0.3625 | 0.3764 | 0.0172 | 0.0323 | 0.0618 | 0.0371 | 2.93 |
| F a | 0.4197 | 0.6039 | 0.7052 | 0.0133 | 0.0351 | 0.0471 | 0.0318 | 2.51 |
| F a | 0.7862 | 0.4143 | 0.9093 | 0.0124 | 0.0217 | 0.0282 | 0.0208 | 1.64 |
| F a | 0.0473 | 0.0508 | 0.5913 | 0.0221 | 0.0611 | 0.1309 | 0.0714 | 5.64 |
| F a | 0.7407 | 0.5953 | 0.0947 | 0.0128 | 0.0212 | 0.0256 | 0.0198 | 1.57 |
| F a | 0.2610 | 0.9776 | 0.3932 | 0.0377 | 0.0518 | 0.0810 | 0.0569 | 4.49 |
| F a | 0.4067 | 0.4023 | 0.9103 | 0.0122 | 0.0209 | 0.0270 | 0.0201 | 1.58 |
| F a | 0.3653 | 0.1492 | 0.5717 | 0.0188 | 0.0247 | 0.0584 | 0.0340 | 2.68 |
| F a | 0.1192 | 0.5924 | 0.0961 | 0.0130 | 0.0204 | 0.0268 | 0.0201 | 1.59 |
| F a | 0.6326 | 0.9900 | 0.3766 | 0.0196 | 0.0354 | 0.1129 | 0.0560 | 4.42 |
| Na a | 0.7661 | 0.6527 | 0.8502 | 0.0153 | 0.0217 | 0.0265 | 0.0212 | 1.67 |
| Na a | 0.2574 | 0.3516 | 0.1504 | 0.0179 | 0.0200 | 0.0258 | 0.0213 | 1.68 |
| Na a | 0.0123 | 0.0032 | 0.0164 | 0.0128 | 0.0195 | 0.0352 | 0.0225 | 1.78 |
| Na a | 0.5243 | 0.5060 | 0.4992 | 0.0127 | 0.0172 | 0.0245 | 0.0182 | 1.43 |
| Si a | 0.5220 | 0.0012 | 0.9999 | 0.0084 | 0.0113 | 0.0205 | 0.0134 | 1.06 |
| Mn a | 0.0312 | 0.4958 | 0.5016 | 0.0083 | 0.0101 | 0.0206 | 0.0130 | 1.02 |
| Se a | 0.6304 | 0.1347 | 0.4552 | 0.0148 | 0.0238 | 0.0303 | 0.0230 | 1.81 |
| Pt a | 0.7560 | 0.3980 | 0.1088 | 0.0102 | 0.0120 | 0.0136 | 0.0119 | 0.94 |
| Pt a | 0.2643 | 0.6047 | 0.8970 | 0.0104 | 0.0127 | 0.0141 | 0.0124 | 0.98 |
| Pb a | 0.7503 | 0.2346 | 0.7896 | 0.0118 | 0.0144 | 0.0163 | 0.0142 | 1.12 |
| Pb a | 0.3227 | 0.7352 | 0.1959 | 0.0125 | 0.0136 | 0.0176 | 0.0146 | 1.15 |
| Pb a | 0.2202 | 0.2939 | 0.7711 | 0.0125 | 0.0151 | 0.0187 | 0.0154 | 1.22 |
| Pb a | 0.7874 | 0.7327 | 0.2700 | 0.0117 | 0.0133 | 0.0241 | 0.0163 | 1.29 |

| T (K) | Mean U of C | Mean U of F | Mean U of Na | Mean U of Si | Mean U of Mn | Mean U of Se | Mean U of Pt | Mean U of Pb |
| --- | --- | --- | --- | --- | --- | --- | --- | --- |
| 0 | 0.0048 | 0.0055 | 0.0048 | 0.0022 | 0.0018 | 0.0023 | 0.0012 | 0.0015 |
| 100 | 0.0148 | 0.0122 | 0.0083 | 0.0052 | 0.0048 | 0.0080 | 0.0042 | 0.0052 |
| 200 | 0.0280 | 0.0221 | 0.0143 | 0.0092 | 0.0088 | 0.0154 | 0.0082 | 0.0101 |
| 300 | 0.0413 | 0.0324 | 0.0208 | 0.0134 | 0.0130 | 0.0230 | 0.0122 | 0.0151 |
| 400 | 0.0547 | 0.0428 | 0.0274 | 0.0176 | 0.0172 | 0.0305 | 0.0162 | 0.0201 |
| 600 | 0.0815 | 0.0638 | 0.0407 | 0.0262 | 0.0256 | 0.0457 | 0.0242 | 0.0302 |
| 900 | 0.1218 | 0.0955 | 0.0608 | 0.0391 | 0.0383 | 0.0685 | 0.0363 | 0.0452 |

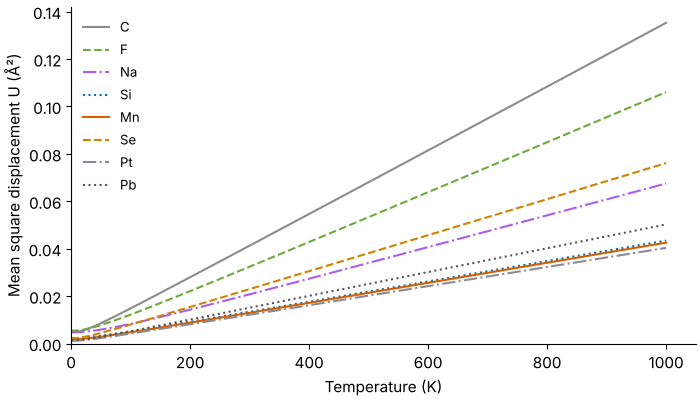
The harmonic mean square displacement along one direction in S72, averaged over directions and over each element's atoms. What remains at 0 K is zero-point motion.

#### The strongest X-ray line, worked through

For 0 1 −1, d = 6.7453 Å, so 2θ = 13.11° and sin θ/λ = 0.0741 per Å. Each element's sum is over its atoms in the calculated cell of 50, and holds their phases and thermal factors.

| Element | f (electrons) | Sum, real part | Imaginary part |
| --- | --- | --- | --- |
| C | 5.47 | −0.837 | 0.493 |
| F | 8.60 | −1.134 | −0.208 |
| Na | 10.19 | 2.603 | −0.032 |
| Si | 12.86 | 0.995 | 0.008 |
| Mn | 23.54 | 0.995 | −0.036 |
| Se | 32.51 | −0.423 | −0.892 |
| Pt | 75.75 | −0.503 | 0.005 |
| Pb | 79.45 | −3.850 | 0.183 |

Adding f times each sum gives |F| = 309.7 electrons. The line's strength is |F|² times the number of equivalent reflections, 2, times the Lorentz and polarisation factor (1 + cos²2θ)/(sin²θ·cos θ) = 150.4. Neutrons have the same form without the factor 1 + cos²2θ.

#### Lines

From 2θ = 3.1° to 70°, 509 distinct reflections reach 1% of the strongest for X-rays or for neutrons. These are the 150 strongest. Reflections that overlap are listed apart.

| h k l | d (Å) | 2θ (°) | Equivalents | X-ray F (electrons) | X-ray strength (strongest = 100) | Neutron F (fm) | Neutron strength (strongest = 100) |
| --- | --- | --- | --- | --- | --- | --- | --- |
| 0 0 1 | 9.7128 | 9.10 | 2 | 133.1 | 38.7 | 19.2 | 35.1 |
| 0 1 0 | 9.7085 | 9.10 | 2 | 147.9 | 47.7 | 5.4 | 2.7 |
| 0 1 1 | 6.9944 | 12.65 | 2 | 151.0 | 25.6 | 2.9 | 0.4 |
| 1 1 0 | 6.7897 | 13.03 | 2 | 67.8 | 4.9 | 17.3 | 14.0 |
| 1 1 1 | 6.7730 | 13.06 | 2 | 36.7 | 1.4 | 14.4 | 9.7 |
| 1 0 1 | 6.7633 | 13.08 | 2 | 73.4 | 5.7 | 15.7 | 11.4 |
| 0 1 −1 | 6.7453 | 13.11 | 2 | 309.7 | 100.0 | 46.6 | 100.0 |
| 1 0 −1 | 4.9201 | 18.01 | 2 | 148.0 | 11.9 | 25.2 | 15.6 |
| 1 −1 0 | 4.9089 | 18.06 | 2 | 164.9 | 14.8 | 32.3 | 25.6 |
| 0 0 2 | 4.8564 | 18.25 | 2 | 115.4 | 7.1 | 25.1 | 15.2 |
| 0 2 0 | 4.8542 | 18.26 | 2 | 162.1 | 13.9 | 14.4 | 4.9 |
| 1 1 −1 | 4.8345 | 18.34 | 2 | 192.6 | 19.5 | 2.6 | 0.2 |
| 1 2 1 | 4.8249 | 18.37 | 2 | 147.7 | 11.4 | 37.1 | 32.5 |
| 1 −1 1 | 4.8144 | 18.41 | 2 | 159.0 | 13.2 | 28.7 | 19.4 |
| 0 1 −2 | 4.2817 | 20.73 | 2 | 45.4 | 0.8 | 37.9 | 26.9 |
| 0 2 −1 | 4.2806 | 20.73 | 2 | 85.6 | 3.0 | 21.1 | 8.3 |
| 2 1 1 | 3.9184 | 22.67 | 2 | 57.5 | 1.1 | 50.8 | 40.5 |
| 1 2 −1 | 3.9079 | 22.74 | 2 | 182.4 | 11.2 | 41.3 | 26.7 |
| 1 −1 2 | 3.8928 | 22.83 | 2 | 203.2 | 13.8 | 47.3 | 34.7 |
| 0 2 2 | 3.4972 | 25.45 | 2 | 473.6 | 59.7 | 82.2 | 85.1 |
| 2 0 0 | 3.4515 | 25.79 | 2 | 346.9 | 31.1 | 44.7 | 24.5 |
| 1 1 3 | 3.4177 | 26.05 | 2 | 200.1 | 10.1 | 43.7 | 23.0 |
| 1 −2 1 | 3.4170 | 26.06 | 2 | 135.5 | 4.6 | 28.8 | 10.0 |
| 1 3 0 | 3.3950 | 26.23 | 2 | 131.2 | 4.3 | 30.5 | 11.0 |
| 2 2 0 | 3.3948 | 26.23 | 2 | 274.3 | 18.8 | 39.4 | 18.4 |
| 2 2 2 | 3.3865 | 26.30 | 2 | 389.5 | 37.7 | 44.7 | 23.7 |
| 2 0 2 | 3.3816 | 26.33 | 2 | 298.5 | 22.0 | 36.0 | 15.3 |
| 0 2 −2 | 3.3727 | 26.41 | 2 | 165.9 | 6.8 | 26.8 | 8.4 |
| 0 0 3 | 3.2376 | 27.53 | 2 | 220.2 | 10.9 | 36.4 | 14.3 |
| 0 3 0 | 3.2362 | 27.54 | 2 | 127.0 | 3.6 | 36.3 | 14.3 |
| 0 1 3 | 3.1053 | 28.73 | 2 | 226.5 | 10.6 | 39.0 | 15.2 |
| 0 3 1 | 3.1041 | 28.74 | 2 | 218.6 | 9.8 | 33.5 | 11.2 |
| 1 3 2 | 3.0846 | 28.92 | 2 | 124.1 | 3.1 | 30.2 | 9.0 |
| 2 1 −1 | 3.0778 | 28.99 | 2 | 296.6 | 17.8 | 27.7 | 7.6 |
| 2 −1 1 | 3.0674 | 29.09 | 2 | 285.3 | 16.3 | 24.6 | 5.9 |
| 0 1 −3 | 3.0385 | 29.37 | 2 | 388.8 | 29.7 | 43.1 | 17.8 |
| 0 3 −1 | 3.0374 | 29.38 | 2 | 422.1 | 34.9 | 46.1 | 20.4 |
| 2 3 1 | 3.0309 | 29.45 | 2 | 325.0 | 20.6 | 20.4 | 4.0 |
| 2 1 3 | 3.0220 | 29.53 | 2 | 295.2 | 16.9 | 22.2 | 4.7 |
| 1 −1 3 | 3.0147 | 29.61 | 2 | 94.9 | 1.7 | 36.1 | 12.3 |
| 2 0 −1 | 2.9618 | 30.15 | 2 | 232.5 | 10.0 | 5.7 | 0.3 |
| 2 −1 0 | 2.9571 | 30.20 | 2 | 248.4 | 11.4 | 41.4 | 15.6 |
| 2 3 2 | 2.9001 | 30.81 | 2 | 118.8 | 2.5 | 31.2 | 8.5 |
| 1 4 1 | 2.5913 | 34.59 | 2 | 198.9 | 5.5 | 35.3 | 8.8 |
| 1 −3 1 | 2.5875 | 34.64 | 2 | 7.7 | 0.0 | 36.1 | 9.2 |
| 1 4 0 | 2.5724 | 34.85 | 2 | 150.9 | 3.1 | 38.2 | 10.1 |
| 2 3 −1 | 2.5619 | 35.00 | 2 | 281.3 | 10.6 | 34.8 | 8.3 |
| 3 2 2 | 2.5576 | 35.06 | 2 | 31.3 | 0.1 | 34.2 | 8.1 |
| 2 −1 3 | 2.5505 | 35.16 | 2 | 307.6 | 12.6 | 29.8 | 6.1 |
| 0 0 4 | 2.4282 | 36.99 | 2 | 50.4 | 0.3 | 73.8 | 34.0 |
| 0 4 0 | 2.4271 | 37.01 | 2 | 47.5 | 0.3 | 48.8 | 14.9 |
| 3 1 0 | 2.4270 | 37.01 | 2 | 75.1 | 0.7 | 41.6 | 10.8 |
| 3 0 1 | 2.4232 | 37.07 | 2 | 121.4 | 1.7 | 43.3 | 11.7 |
| 2 2 −2 | 2.4173 | 37.16 | 2 | 109.1 | 1.4 | 56.4 | 19.7 |
| 3 2 0 | 2.4120 | 37.25 | 2 | 53.4 | 0.3 | 37.6 | 8.7 |
| 2 −2 2 | 2.4072 | 37.33 | 2 | 115.8 | 1.6 | 63.8 | 25.0 |
| 1 −3 2 | 2.3991 | 37.46 | 2 | 21.1 | 0.1 | 50.5 | 15.6 |
| 2 4 0 | 2.3941 | 37.54 | 2 | 144.2 | 2.4 | 70.3 | 30.0 |
| 3 3 2 | 2.3927 | 37.56 | 2 | 108.1 | 1.3 | 45.1 | 12.3 |
| 3 2 3 | 2.3894 | 37.61 | 2 | 91.9 | 1.0 | 60.1 | 21.9 |
| 3 1 3 | 2.3881 | 37.64 | 2 | 225.3 | 5.8 | 53.0 | 17.0 |
| 2 0 4 | 2.3853 | 37.68 | 2 | 100.0 | 1.1 | 50.9 | 15.6 |
| 0 1 −4 | 2.3358 | 38.51 | 2 | 219.1 | 5.2 | 54.9 | 17.5 |
| 0 3 3 | 2.3315 | 38.59 | 2 | 181.5 | 3.6 | 106.8 | 66.0 |
| 3 0 0 | 2.3010 | 39.12 | 2 | 100.3 | 1.1 | 47.9 | 12.9 |
| −2 2 1 | 2.2674 | 39.72 | 2 | 57.8 | 0.3 | 42.9 | 10.1 |
| 3 3 3 | 2.2577 | 39.90 | 2 | 57.0 | 0.3 | 54.6 | 16.2 |
| 2 4 3 | 2.2233 | 40.54 | 2 | 61.7 | 0.4 | 56.9 | 17.2 |
| 2 3 4 | 2.2217 | 40.57 | 2 | 77.7 | 0.6 | 42.1 | 9.4 |
| −1 3 2 | 2.2172 | 40.66 | 2 | 148.8 | 2.1 | 48.8 | 12.5 |
| 2 4 −1 | 2.1948 | 41.09 | 2 | 12.0 | 0.0 | 51.0 | 13.4 |
| 2 −1 4 | 2.1861 | 41.26 | 2 | 54.0 | 0.3 | 53.8 | 14.8 |
| 3 1 −1 | 2.1805 | 41.37 | 2 | 239.0 | 5.3 | 91.8 | 43.0 |
| 3 −1 1 | 2.1750 | 41.48 | 2 | 200.5 | 3.7 | 45.1 | 10.3 |
| 3 4 2 | 2.1433 | 42.13 | 2 | 39.5 | 0.1 | 40.5 | 8.1 |
| 1 3 −3 | 2.1405 | 42.18 | 2 | 135.9 | 1.6 | 57.4 | 16.2 |
| 1 4 −2 | 2.1363 | 42.27 | 2 | 260.5 | 6.0 | 40.5 | 8.0 |
| 1 −3 3 | 2.1353 | 42.29 | 2 | 156.6 | 2.2 | 76.9 | 29.0 |
| 1 −2 4 | 2.1316 | 42.37 | 2 | 233.6 | 4.8 | 53.2 | 13.8 |
| 3 0 −1 | 2.0913 | 43.23 | 2 | 79.6 | 0.5 | 53.6 | 13.5 |
| 3 −1 0 | 2.0888 | 43.28 | 2 | 73.1 | 0.4 | 56.7 | 15.2 |
| 1 −4 0 | 2.0835 | 43.40 | 2 | 170.8 | 2.4 | 51.2 | 12.3 |
| 2 1 −3 | 2.0815 | 43.44 | 2 | 261.3 | 5.7 | 87.5 | 35.9 |
| 2 −3 1 | 2.0748 | 43.59 | 2 | 306.9 | 7.8 | 93.2 | 40.4 |
| 1 1 −4 | 2.0705 | 43.68 | 2 | 96.3 | 0.8 | 46.7 | 10.1 |
| 1 −4 1 | 2.0659 | 43.78 | 2 | 104.8 | 0.9 | 52.9 | 12.9 |
| 1 5 0 | 2.0554 | 44.02 | 2 | 86.8 | 0.6 | 58.0 | 15.4 |
| 1 0 5 | 2.0525 | 44.08 | 2 | 133.2 | 1.4 | 68.4 | 21.3 |
| 2 5 1 | 2.0521 | 44.09 | 2 | 369.9 | 11.0 | 117.8 | 63.3 |
| 2 0 −3 | 2.0511 | 44.12 | 2 | 224.0 | 4.0 | 47.3 | 10.2 |
| 3 4 3 | 2.0479 | 44.19 | 2 | 92.3 | 0.7 | 54.3 | 13.4 |
| 2 1 5 | 2.0470 | 44.21 | 2 | 333.7 | 8.9 | 108.3 | 53.3 |
| 2 −3 0 | 2.0461 | 44.23 | 2 | 220.5 | 3.9 | 55.1 | 13.8 |
| 3 3 4 | 2.0459 | 44.24 | 2 | 101.4 | 0.8 | 49.2 | 11.0 |
| −1 1 4 | 2.0124 | 45.01 | 2 | 200.8 | 3.1 | 63.1 | 17.6 |
| −1 4 1 | 2.0097 | 45.08 | 2 | 169.3 | 2.2 | 62.0 | 16.9 |
| 2 5 0 | 1.9994 | 45.32 | 2 | 143.1 | 1.5 | 44.9 | 8.8 |
| 1 2 −4 | 1.9677 | 46.09 | 2 | 269.6 | 5.3 | 61.4 | 15.9 |
| 1 −4 2 | 1.9632 | 46.20 | 2 | 199.2 | 2.9 | 55.7 | 13.1 |
| 4 2 2 | 1.9592 | 46.30 | 2 | 443.7 | 14.2 | 125.1 | 65.7 |
| 1 −1 5 | 1.9547 | 46.42 | 2 | 103.1 | 0.8 | 47.4 | 9.4 |
| 2 4 −2 | 1.9540 | 46.43 | 2 | 295.2 | 6.2 | 50.0 | 10.4 |
| −1 3 3 | 1.9468 | 46.62 | 2 | 152.5 | 1.7 | 49.9 | 10.3 |
| 2 −2 4 | 1.9464 | 46.63 | 2 | 295.0 | 6.2 | 46.9 | 9.1 |
| 4 2 1 | 1.9275 | 47.11 | 2 | 238.5 | 3.9 | 71.1 | 20.6 |
| 4 1 2 | 1.9251 | 47.17 | 2 | 272.1 | 5.1 | 66.2 | 17.8 |
| 0 1 5 | 1.9182 | 47.35 | 2 | 267.9 | 4.9 | 56.9 | 13.0 |
| 0 5 1 | 1.9174 | 47.37 | 2 | 330.0 | 7.5 | 70.1 | 19.8 |
| 4 1 1 | 1.8976 | 47.90 | 2 | 157.2 | 1.7 | 48.8 | 9.4 |
| 2 3 −3 | 1.8876 | 48.17 | 2 | 141.6 | 1.3 | 49.0 | 9.4 |
| 2 −3 3 | 1.8804 | 48.37 | 2 | 188.3 | 2.3 | 67.7 | 17.8 |
| 2 5 −1 | 1.8763 | 48.48 | 2 | 168.1 | 1.8 | 49.5 | 9.5 |
| 2 −1 5 | 1.8700 | 48.65 | 2 | 145.8 | 1.4 | 50.1 | 9.7 |
| −2 3 2 | 1.7802 | 51.28 | 2 | 270.9 | 4.2 | 55.8 | 11.0 |
| 4 4 3 | 1.7773 | 51.37 | 2 | 107.8 | 0.7 | 57.2 | 11.5 |
| 2 1 −4 | 1.7535 | 52.12 | 2 | 288.1 | 4.6 | 59.9 | 12.3 |
| 2 5 4 | 1.7499 | 52.23 | 2 | 214.1 | 2.5 | 66.5 | 15.1 |
| 0 4 4 | 1.7486 | 52.27 | 2 | 260.1 | 3.7 | 64.9 | 14.4 |
| 2 −4 1 | 1.7483 | 52.28 | 2 | 252.1 | 3.5 | 69.6 | 16.5 |
| 1 6 0 | 1.7062 | 53.68 | 2 | 206.8 | 2.2 | 55.8 | 10.2 |
| 1 0 6 | 1.7044 | 53.74 | 2 | 231.0 | 2.7 | 70.7 | 16.4 |
| 4 4 4 | 1.6932 | 54.12 | 2 | 374.4 | 7.1 | 68.6 | 15.2 |
| 2 0 6 | 1.6931 | 54.13 | 2 | 256.0 | 3.3 | 54.2 | 9.5 |
| 0 4 −4 | 1.6863 | 54.36 | 2 | 252.2 | 3.2 | 74.4 | 17.8 |
| 4 3 −1 | 1.6570 | 55.41 | 2 | 276.6 | 3.7 | 59.3 | 10.9 |
| 1 2 −5 | 1.6554 | 55.46 | 2 | 221.7 | 2.3 | 55.7 | 9.7 |
| 1 −5 2 | 1.6521 | 55.58 | 2 | 182.2 | 1.6 | 55.4 | 9.5 |
| 4 −1 3 | 1.6507 | 55.64 | 2 | 300.7 | 4.3 | 68.8 | 14.6 |
| 1 6 −1 | 1.6475 | 55.75 | 2 | 126.4 | 0.8 | 52.1 | 8.4 |
| 4 5 1 | 1.6422 | 55.95 | 2 | 323.5 | 4.9 | 61.4 | 11.6 |
| 4 1 5 | 1.6364 | 56.16 | 2 | 317.3 | 4.7 | 54.9 | 9.2 |
| 4 0 −1 | 1.6111 | 57.13 | 2 | 266.6 | 3.2 | 70.2 | 14.6 |
| 3 6 3 | 1.6083 | 57.23 | 2 | 179.6 | 1.4 | 57.7 | 9.9 |
| 3 3 6 | 1.6055 | 57.34 | 2 | 169.0 | 1.3 | 56.7 | 9.5 |
| 2 5 5 | 1.5837 | 58.21 | 2 | 88.2 | 0.3 | 63.6 | 11.6 |
| −3 1 3 | 1.5621 | 59.09 | 2 | 174.3 | 1.3 | 61.2 | 10.6 |
| 5 4 2 | 1.5156 | 61.09 | 2 | 103.6 | 0.4 | 58.5 | 9.2 |
| 4 3 −2 | 1.5123 | 61.24 | 2 | 257.8 | 2.5 | 75.8 | 15.3 |
| 4 −2 3 | 1.5062 | 61.51 | 2 | 243.8 | 2.3 | 58.7 | 9.1 |
| 0 4 −5 | 1.4905 | 62.24 | 2 | 151.6 | 0.8 | 71.9 | 13.5 |
| 5 1 4 | 1.4780 | 62.82 | 2 | 96.3 | 0.3 | 55.8 | 8.0 |
| 1 5 −4 | 1.4735 | 63.04 | 2 | 173.4 | 1.1 | 76.7 | 15.0 |
| 1 0 −6 | 1.4729 | 63.06 | 2 | 204.0 | 1.5 | 74.2 | 14.1 |
| 1 −4 5 | 1.4711 | 63.15 | 2 | 96.1 | 0.3 | 74.1 | 14.0 |
| 1 −6 0 | 1.4707 | 63.17 | 2 | 153.0 | 0.8 | 56.3 | 8.1 |
| 2 7 3 | 1.4343 | 64.97 | 2 | 224.6 | 1.7 | 75.1 | 13.8 |
| 3 0 7 | 1.4085 | 66.31 | 2 | 175.4 | 1.0 | 61.4 | 9.0 |
| 4 7 3 | 1.3597 | 69.02 | 2 | 284.2 | 2.4 | 63.5 | 9.1 |
| 0 5 −5 | 1.3491 | 69.64 | 2 | 175.6 | 0.9 | 81.1 | 14.7 |
| −3 3 3 | 1.3490 | 69.64 | 2 | 177.0 | 0.9 | 64.6 | 9.3 |

### Limits

As a test, six supercells were drawn from the harmonic phonons' own distribution of displacements, with zero-point motion. This is the rms force that the harmonic constants miss in them, as a share of the whole, at the first of 100, 300 and 600 K where it passes 40%. The test's supercell is smaller than the phonons', and has harmonic constants of its own. A large share need not shift an element's mean frequency much.

| T (K) | All atoms of S72 | C | F | Na | Si | Mn | Se | Pt | Pb |
| --- | --- | --- | --- | --- | --- | --- | --- | --- | --- |
| 300 | 45% | 36% | 53% | 44% | 26% | 27% | 42% | 21% | 44% |

Texture, absorption, anomalous scattering and diffuse scattering are left out. The neutron pattern is the nuclei's alone, with no magnetic lines. With the force constants interpolated between the supercell's own wave vectors, S72 has imaginary modes down to 0.22i THz, which are left out of any sum that meets them. At q = (0, 1/8, 1/8) in the conventional cell's reciprocal axes, interpolation gives 0.22i THz, and a supercell that holds that wave vector gives 0.23 THz. So that mode is an artefact of the interpolation. In S72 45% of the rms force at 300 K isn't harmonic, so its values at that temperature and above are rough. No separate long-range electric term is added to the phonons, so the splitting of longitudinal from transverse optical modes is missing at Γ and rough near it. Fluorescence from Mn would raise the background at this wavelength (copper Kα₁).

## Local structure and the atoms' vibrations of polymorph S72

The phonons here are calculated in the learned interatomic potential that was used for the structure search.

Total scattering and X-ray absorption fine structure see distances between atoms, blurred by vibration. Neighbours tend to move together, so the blur is less than their separate motions would give. For two atoms joined by the unit vector d, the mean square relative displacement is σ² = d·U₁·d + d·U₂·d − 2⟨(d·u₁)(d·u₂)⟩, where U is an atom's own mean square displacement and the last term is summed over all the phonons with their phases.

### Polymorph S72

The phonons are the learned potential's, from a supercell of 3000 atoms and a mesh of 8×6×6 wave vectors. Distances are those of its static structure, with no thermal expansion.

#### Near contacts

Each row is a set of contacts that symmetry makes equal, in the first shell of its two elements. Two elements are listed if their shortest distance is within 1.25 times the larger of their nearest-neighbour distances. A shell ends at the widest gap in their distances that begins within 1.35 times the shortest. σ² is in Å². The last column is the share of the two atoms' separate motion at 300 K that their moving together removes.

| Pair | Length (Å) | In the primitive cell | σ² at 20 K | σ² at 100 K | σ² at 200 K | σ² at 300 K | σ² at 450 K | σ² at 600 K | Correlation |
| --- | --- | --- | --- | --- | --- | --- | --- | --- | --- |
| C–F | 1.305 | 1 | 0.0018 | 0.0018 | 0.0019 | 0.0019 | 0.0020 | 0.0021 | 98% |
| C–F | 1.315 | 1 | 0.0019 | 0.0019 | 0.0019 | 0.0019 | 0.0020 | 0.0022 | 97% |
| C–F | 1.316 | 1 | 0.0019 | 0.0019 | 0.0019 | 0.0020 | 0.0021 | 0.0022 | 98% |
| C–F | 1.329 | 1 | 0.0020 | 0.0020 | 0.0020 | 0.0021 | 0.0022 | 0.0024 | 96% |
| Na–F | 2.163 | 1 | 0.0049 | 0.0053 | 0.0069 | 0.0091 | 0.0127 | 0.0164 | 74% |
| Na–F | 2.185 | 1 | 0.0054 | 0.0057 | 0.0073 | 0.0095 | 0.0133 | 0.0172 | 70% |
| Na–F | 2.185 | 1 | 0.0053 | 0.0058 | 0.0078 | 0.0103 | 0.0145 | 0.0188 | 75% |
| Na–F | 2.185 | 1 | 0.0052 | 0.0057 | 0.0077 | 0.0102 | 0.0143 | 0.0186 | 73% |
| Na–F | 2.189 | 1 | 0.0054 | 0.0059 | 0.0078 | 0.0103 | 0.0144 | 0.0187 | 73% |
| Na–F | 2.214 | 1 | 0.0059 | 0.0064 | 0.0084 | 0.0111 | 0.0157 | 0.0204 | 69% |
| Na–F | 2.217 | 1 | 0.0055 | 0.0060 | 0.0078 | 0.0103 | 0.0145 | 0.0188 | 66% |
| Na–F | 2.254 | 1 | 0.0057 | 0.0065 | 0.0090 | 0.0121 | 0.0172 | 0.0225 | 53% |
| Na–F | 2.261 | 1 | 0.0057 | 0.0066 | 0.0093 | 0.0126 | 0.0179 | 0.0233 | 52% |
| Na–F | 2.266 | 1 | 0.0061 | 0.0073 | 0.0106 | 0.0145 | 0.0208 | 0.0273 | 63% |
| Na–F | 2.276 | 1 | 0.0062 | 0.0074 | 0.0107 | 0.0147 | 0.0210 | 0.0275 | 59% |
| Na–F | 2.312 | 1 | 0.0066 | 0.0083 | 0.0125 | 0.0173 | 0.0250 | 0.0328 | 54% |
| Na–F | 2.332 | 1 | 0.0069 | 0.0088 | 0.0133 | 0.0185 | 0.0268 | 0.0352 | 54% |
| Na–F | 2.337 | 1 | 0.0069 | 0.0089 | 0.0137 | 0.0191 | 0.0277 | 0.0364 | 43% |
| Na–F | 2.341 | 1 | 0.0076 | 0.0095 | 0.0147 | 0.0206 | 0.0298 | 0.0393 | 49% |
| Na–F | 2.363 | 1 | 0.0070 | 0.0089 | 0.0137 | 0.0191 | 0.0277 | 0.0364 | 41% |
| Na–F | 2.365 | 1 | 0.0080 | 0.0103 | 0.0160 | 0.0225 | 0.0327 | 0.0431 | 49% |
| Na–F | 2.391 | 1 | 0.0085 | 0.0116 | 0.0186 | 0.0265 | 0.0387 | 0.0511 | 46% |
| Na–F | 2.393 | 1 | 0.0088 | 0.0125 | 0.0205 | 0.0294 | 0.0431 | 0.0569 | 43% |
| Na–F | 2.415 | 1 | 0.0086 | 0.0120 | 0.0195 | 0.0279 | 0.0408 | 0.0539 | 35% |
| Na–F | 2.425 | 1 | 0.0083 | 0.0111 | 0.0173 | 0.0245 | 0.0357 | 0.0471 | 39% |
| Na–F | 2.440 | 1 | 0.0090 | 0.0125 | 0.0201 | 0.0287 | 0.0419 | 0.0554 | 39% |
| Na–F | 2.450 | 1 | 0.0085 | 0.0121 | 0.0194 | 0.0276 | 0.0403 | 0.0533 | 37% |
| Na–F | 2.504 | 1 | 0.0097 | 0.0145 | 0.0242 | 0.0348 | 0.0511 | 0.0676 | 28% |
| Si–F | 1.652 | 1 | 0.0020 | 0.0020 | 0.0020 | 0.0021 | 0.0025 | 0.0029 | 94% |
| Si–F | 1.654 | 1 | 0.0020 | 0.0020 | 0.0020 | 0.0022 | 0.0025 | 0.0029 | 94% |
| Si–F | 1.683 | 1 | 0.0022 | 0.0022 | 0.0023 | 0.0026 | 0.0030 | 0.0036 | 89% |
| Si–F | 1.706 | 1 | 0.0024 | 0.0025 | 0.0026 | 0.0029 | 0.0035 | 0.0043 | 88% |
| Si–F | 1.709 | 1 | 0.0024 | 0.0025 | 0.0026 | 0.0029 | 0.0036 | 0.0043 | 87% |
| Si–F | 1.717 | 1 | 0.0025 | 0.0026 | 0.0027 | 0.0031 | 0.0038 | 0.0046 | 87% |
| Mn–F | 1.780 | 1 | 0.0019 | 0.0019 | 0.0019 | 0.0021 | 0.0025 | 0.0030 | 95% |
| Mn–F | 1.781 | 1 | 0.0019 | 0.0019 | 0.0019 | 0.0021 | 0.0025 | 0.0030 | 95% |
| Mn–F | 1.807 | 1 | 0.0020 | 0.0021 | 0.0022 | 0.0024 | 0.0030 | 0.0036 | 89% |
| Mn–F | 1.809 | 1 | 0.0021 | 0.0021 | 0.0022 | 0.0025 | 0.0030 | 0.0037 | 89% |
| Mn–F | 1.817 | 1 | 0.0022 | 0.0022 | 0.0023 | 0.0026 | 0.0033 | 0.0040 | 87% |
| Mn–F | 1.837 | 1 | 0.0023 | 0.0023 | 0.0025 | 0.0028 | 0.0036 | 0.0044 | 86% |
| Se–F | 1.689 | 1 | 0.0016 | 0.0016 | 0.0016 | 0.0017 | 0.0020 | 0.0023 | 97% |
| Se–F | 1.741 | 1 | 0.0018 | 0.0018 | 0.0019 | 0.0021 | 0.0026 | 0.0031 | 95% |
| Se–F | 1.758 | 1 | 0.0022 | 0.0026 | 0.0033 | 0.0042 | 0.0056 | 0.0072 | 91% |
| Se–F | 1.949 | 1 | 0.0032 | 0.0035 | 0.0046 | 0.0059 | 0.0082 | 0.0106 | 86% |
| Se–F | 2.077 | 1 | 0.0059 | 0.0102 | 0.0174 | 0.0252 | 0.0370 | 0.0491 | 60% |
| Pt–F | 1.904 | 1 | 0.0016 | 0.0016 | 0.0016 | 0.0017 | 0.0021 | 0.0025 | 93% |
| Pt–F | 1.904 | 1 | 0.0016 | 0.0016 | 0.0016 | 0.0018 | 0.0021 | 0.0025 | 93% |
| Pt–F | 1.908 | 1 | 0.0016 | 0.0016 | 0.0016 | 0.0018 | 0.0021 | 0.0026 | 93% |
| Pt–F | 1.908 | 1 | 0.0016 | 0.0016 | 0.0016 | 0.0018 | 0.0021 | 0.0025 | 93% |
| Pt–F | 1.925 | 1 | 0.0016 | 0.0017 | 0.0017 | 0.0019 | 0.0023 | 0.0028 | 93% |
| Pt–F | 1.932 | 1 | 0.0017 | 0.0017 | 0.0018 | 0.0020 | 0.0024 | 0.0029 | 92% |
| Pt–F | 1.934 | 1 | 0.0017 | 0.0017 | 0.0018 | 0.0020 | 0.0024 | 0.0029 | 93% |
| Pt–F | 1.937 | 1 | 0.0017 | 0.0017 | 0.0018 | 0.0020 | 0.0024 | 0.0029 | 92% |
| Pt–F | 1.956 | 1 | 0.0018 | 0.0018 | 0.0019 | 0.0021 | 0.0026 | 0.0032 | 92% |
| Pt–F | 1.959 | 1 | 0.0018 | 0.0018 | 0.0019 | 0.0021 | 0.0027 | 0.0033 | 92% |
| Pt–F | 1.961 | 1 | 0.0018 | 0.0018 | 0.0019 | 0.0021 | 0.0027 | 0.0033 | 92% |
| Pt–F | 1.965 | 1 | 0.0018 | 0.0018 | 0.0019 | 0.0022 | 0.0027 | 0.0033 | 91% |
| Pb–F | 2.254 | 1 | 0.0032 | 0.0037 | 0.0049 | 0.0066 | 0.0092 | 0.0120 | 79% |
| Pb–F | 2.309 | 1 | 0.0038 | 0.0046 | 0.0065 | 0.0089 | 0.0127 | 0.0166 | 68% |
| Pb–F | 2.336 | 1 | 0.0040 | 0.0049 | 0.0071 | 0.0097 | 0.0140 | 0.0183 | 71% |
| Pb–F | 2.344 | 1 | 0.0041 | 0.0051 | 0.0075 | 0.0104 | 0.0150 | 0.0198 | 65% |
| Pb–F | 2.345 | 1 | 0.0042 | 0.0051 | 0.0075 | 0.0104 | 0.0150 | 0.0197 | 65% |
| Pb–F | 2.362 | 1 | 0.0044 | 0.0056 | 0.0084 | 0.0117 | 0.0169 | 0.0223 | 70% |
| Pb–F | 2.407 | 1 | 0.0049 | 0.0063 | 0.0098 | 0.0138 | 0.0201 | 0.0265 | 52% |
| Pb–F | 2.471 | 1 | 0.0037 | 0.0053 | 0.0084 | 0.0119 | 0.0172 | 0.0227 | 51% |
| Pb–F | 2.495 | 1 | 0.0037 | 0.0054 | 0.0087 | 0.0122 | 0.0177 | 0.0233 | 48% |
| Pb–F | 2.496 | 1 | 0.0042 | 0.0058 | 0.0091 | 0.0128 | 0.0187 | 0.0246 | 60% |
| Pb–F | 2.498 | 1 | 0.0045 | 0.0061 | 0.0097 | 0.0136 | 0.0199 | 0.0262 | 58% |
| Pb–F | 2.507 | 1 | 0.0037 | 0.0056 | 0.0091 | 0.0128 | 0.0186 | 0.0246 | 51% |
| Pb–F | 2.512 | 1 | 0.0037 | 0.0055 | 0.0087 | 0.0123 | 0.0179 | 0.0236 | 51% |
| Pb–F | 2.578 | 1 | 0.0066 | 0.0115 | 0.0201 | 0.0292 | 0.0432 | 0.0574 | 34% |
| Pb–F | 2.580 | 1 | 0.0042 | 0.0061 | 0.0097 | 0.0138 | 0.0201 | 0.0265 | 53% |
| Pb–F | 2.582 | 1 | 0.0051 | 0.0070 | 0.0111 | 0.0158 | 0.0231 | 0.0305 | 53% |
| Pb–F | 2.583 | 1 | 0.0046 | 0.0061 | 0.0096 | 0.0135 | 0.0196 | 0.0258 | 67% |
| Pb–F | 2.612 | 1 | 0.0046 | 0.0082 | 0.0140 | 0.0202 | 0.0297 | 0.0394 | 39% |
| Pb–F | 2.638 | 1 | 0.0053 | 0.0094 | 0.0164 | 0.0237 | 0.0349 | 0.0463 | 39% |
| Pb–F | 2.640 | 1 | 0.0060 | 0.0091 | 0.0153 | 0.0220 | 0.0324 | 0.0429 | 32% |
| Pb–F | 2.642 | 1 | 0.0053 | 0.0077 | 0.0127 | 0.0181 | 0.0265 | 0.0351 | 52% |
| Pb–F | 2.649 | 1 | 0.0054 | 0.0076 | 0.0124 | 0.0178 | 0.0260 | 0.0344 | 50% |
| Pb–F | 2.682 | 1 | 0.0050 | 0.0070 | 0.0112 | 0.0159 | 0.0233 | 0.0307 | 56% |
| Pb–F | 2.699 | 1 | 0.0056 | 0.0086 | 0.0145 | 0.0209 | 0.0307 | 0.0407 | 39% |
| Pb–F | 2.730 | 1 | 0.0059 | 0.0092 | 0.0156 | 0.0226 | 0.0332 | 0.0440 | 29% |
| Pb–F | 2.758 | 1 | 0.0063 | 0.0099 | 0.0169 | 0.0245 | 0.0361 | 0.0478 | 27% |
| Pb–F | 2.789 | 1 | 0.0073 | 0.0193 | 0.0364 | 0.0538 | 0.0802 | 0.1066 | −1% |
| Pb–F | 2.808 | 1 | 0.0064 | 0.0115 | 0.0201 | 0.0292 | 0.0432 | 0.0574 | 30% |
| Pb–F | 2.830 | 1 | 0.0048 | 0.0096 | 0.0172 | 0.0252 | 0.0372 | 0.0494 | 38% |
| Pb–F | 2.849 | 1 | 0.0068 | 0.0118 | 0.0208 | 0.0303 | 0.0449 | 0.0596 | 22% |
| Pb–F | 2.911 | 1 | 0.0114 | 0.0265 | 0.0498 | 0.0738 | 0.1100 | 0.1464 | −8% |
| Pb–F | 2.913 | 1 | 0.0068 | 0.0119 | 0.0209 | 0.0305 | 0.0451 | 0.0599 | 14% |
| Pb–F | 2.951 | 1 | 0.0068 | 0.0117 | 0.0204 | 0.0297 | 0.0439 | 0.0582 | 19% |
| Pb–F | 2.980 | 1 | 0.0078 | 0.0157 | 0.0285 | 0.0418 | 0.0621 | 0.0826 | 0% |
| Pb–F | 3.042 | 1 | 0.0075 | 0.0148 | 0.0268 | 0.0392 | 0.0582 | 0.0773 | 7% |

Where a shell is narrow, a measurement sees its thermal σ² and the static variance of its lengths added together. By kind, and split at any gap of over 0.2 Å, these are:

| Pair | Contacts in the primitive cell | Mean length (Å) | Static variance (Å²) | Thermal σ² at 20 K (Å²) | At 300 K | Range of lengths (Å) | Range of σ² at 300 K |
| --- | --- | --- | --- | --- | --- | --- | --- |
| C–F | 4 | 1.316 | 0.0001 | 0.0019 | 0.0020 | 1.305 to 1.329 | 0.0019 to 0.0021 |
| Na–F | 24 | 2.311 | 0.0096 | 0.0069 | 0.0184 | 2.163 to 2.504 | 0.0091 to 0.0348 |
| Si–F | 6 | 1.687 | 0.0007 | 0.0023 | 0.0026 | 1.652 to 1.717 | 0.0021 to 0.0031 |
| Mn–F | 6 | 1.805 | 0.0004 | 0.0020 | 0.0024 | 1.780 to 1.837 | 0.0021 to 0.0028 |
| Se–F | 5 | 1.843 | 0.0215 | 0.0029 | 0.0078 | 1.689 to 2.077 | 0.0017 to 0.0252 |
| Pt–F | 12 | 1.933 | 0.0005 | 0.0017 | 0.0020 | 1.904 to 1.965 | 0.0017 to 0.0022 |
| Pb–F | 35 | 2.622 | 0.0419 | 0.0054 | 0.0217 | 2.254 to 3.042 | 0.0066 to 0.0738 |

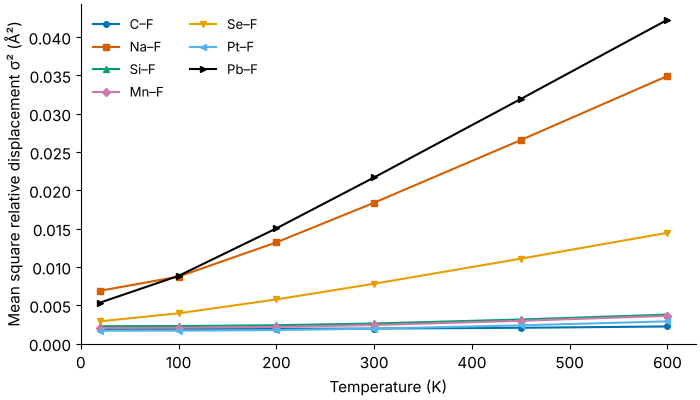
The mean σ² of each kind of near contact in S72. A stiff bond has a small value that rises slowly.

#### Pair distribution

Every pair within 13.5 Å adds a Gaussian of variance σ² at its distance. With ρᵢⱼ(r) the pairs of two elements per Å and per atom, each counted from both of its atoms, ρ the atoms per Å³ and w an element's weight, G(r) = Σ wᵢ·wⱼ·ρᵢⱼ(r)/(⟨w⟩²·r) − 4πr·ρ. Here ρ = 1/14.533. For X-rays w is taken as the atomic number, and for neutrons it is the natural element's scattering length in pymatgen's table. That length is negative for Mn, whose pairs with the other elements give negative peaks. At 300 K, in 1/Å²:

| r (Å) | X-rays | neutrons |
| --- | --- | --- |
| 1.20 | −1.03 | −0.99 |
| 1.30 | −0.96 | 0.02 |
| 1.40 | −1.18 | −1.01 |
| 1.50 | −1.30 | −1.29 |
| 1.60 | −1.23 | −1.10 |
| 1.70 | −0.64 | −0.30 |
| 1.80 | −0.56 | −1.70 |
| 1.90 | 2.03 | 1.15 |
| 2.00 | −0.03 | −0.22 |
| 2.10 | −1.36 | −0.77 |
| 2.20 | −0.90 | −0.25 |
| 2.30 | −0.30 | 0.36 |
| 2.40 | 0.13 | 1.16 |
| 2.50 | 0.21 | 1.06 |
| 2.60 | 0.12 | 1.20 |
| 2.70 | −0.20 | 1.35 |
| 2.80 | −0.68 | 1.01 |
| 2.90 | −1.18 | 0.30 |
| 3.00 | −1.57 | −0.29 |
| 3.10 | −1.88 | −0.75 |
| 3.20 | −2.06 | −1.06 |
| 3.30 | −2.06 | −1.11 |
| 3.40 | −1.84 | −1.05 |
| 3.50 | −1.22 | −0.94 |
| 3.60 | 0.02 | −0.64 |
| 3.70 | 1.71 | −0.36 |
| 3.80 | 3.60 | 0.16 |
| 3.90 | 4.69 | 0.53 |
| 4.00 | 4.19 | 0.22 |
| 4.10 | 3.03 | 0.01 |
| 4.20 | 2.10 | −0.10 |
| 4.30 | 1.03 | −0.05 |
| 4.40 | −0.01 | 0.10 |
| 4.50 | −0.51 | 0.29 |
| 4.60 | −0.48 | 0.51 |
| 4.70 | −0.19 | 0.73 |
| 4.80 | −0.06 | 0.86 |
| 4.90 | −0.40 | 0.81 |
| 5.00 | −0.91 | 0.65 |
| 5.10 | −1.27 | 0.45 |
| 5.20 | −1.55 | 0.15 |
| 5.30 | −1.74 | −0.19 |
| 5.40 | −1.69 | −0.42 |
| 5.50 | −1.49 | −0.48 |
| 5.60 | −1.39 | −0.44 |
| 5.70 | −1.43 | −0.41 |
| 5.80 | −1.46 | −0.46 |
| 5.90 | −1.49 | −0.54 |
| 6.00 | −1.59 | −0.57 |
| 6.10 | −1.61 | −0.53 |
| 6.20 | −1.37 | −0.43 |
| 6.30 | −0.95 | −0.31 |
| 6.40 | −0.39 | −0.19 |
| 6.50 | 0.48 | −0.06 |
| 6.60 | 1.64 | 0.13 |
| 6.70 | 2.72 | 0.35 |
| 6.80 | 3.15 | 0.49 |
| 6.90 | 2.66 | 0.49 |
| 7.00 | 1.63 | 0.36 |
| 7.10 | 0.70 | 0.20 |
| 7.20 | 0.07 | 0.06 |
| 7.30 | −0.40 | −0.04 |
| 7.40 | −0.73 | −0.09 |
| 7.50 | −0.67 | −0.08 |
| 7.60 | −0.07 | 0.02 |
| 7.70 | 0.86 | 0.17 |
| 7.80 | 1.38 | 0.26 |
| 7.90 | 1.03 | 0.18 |
| 8.00 | 0.24 | −0.02 |

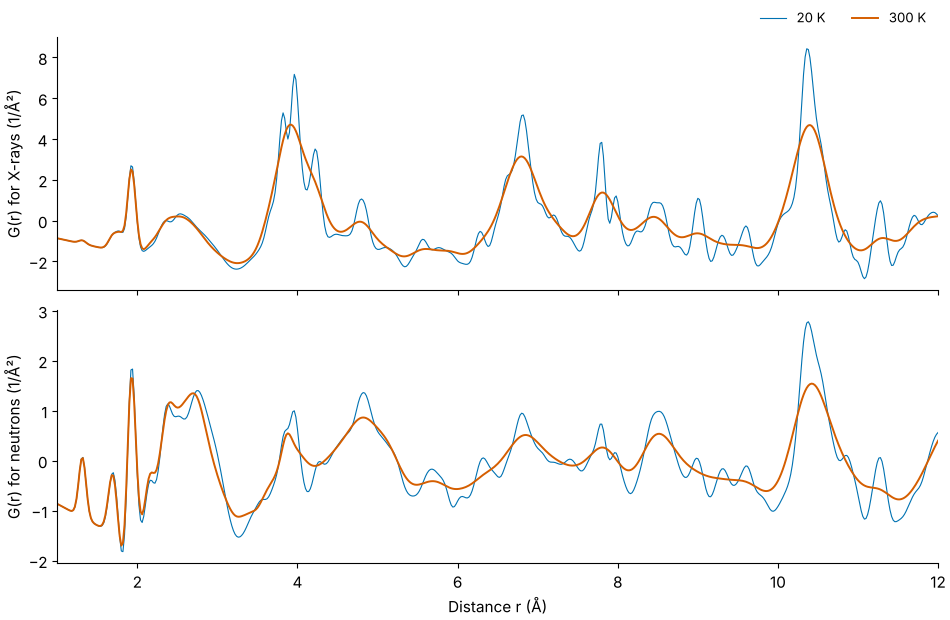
The reduced pair distribution function of S72 at 20 and 300 K, weighted for X-rays and for neutrons. The peaks' widths come from harmonic vibration alone, with no instrument's blur.

#### Kinetic energies and isotopes

An atom's kinetic energy K is half of its share of every mode's energy, and its mean force constant is its mass times its mean square angular frequency. K exceeds the classical 3kT/2 by an amount that, when hot, goes as the force constant over the mass, so among one element's sites the stiffest draws the heavy isotopes most. Modes too soft to count elsewhere are given their classical energy here. For a nominal isotope one unit heavier than the element's mean mass m, whether or not it has one, ln β = (K/kT − 3/2)/(m + 1), to first order in the mass. For the first site below at 300 K that is (104.286/25.852 − 1.5)/(12.01 + 1) = 194.76×10⁻³. Between two phases at equilibrium the difference of their 1000 ln β is the vibrational part of the fractionation, per thousand. In the heaviest elements the nucleus's size matters more.

| Element | Atoms | Nearest neighbour (Å) | K at 20 K (meV) | K at 300 K | K at 600 K | Force constant (N/m) | 1000 ln β at 300 K | At 600 K |
| --- | --- | --- | --- | --- | --- | --- | --- | --- |
| C | 1 | 1.305 | 98.932 | 104.286 | 120.385 | 934 | 194.76 | 63.67 |
| F | 1 | 1.706 | 30.558 | 48.635 | 82.835 | 163 | 19.07 | 5.11 |
| F | 1 | 1.837 | 27.388 | 46.567 | 81.672 | 127 | 15.07 | 3.98 |
| F | 1 | 1.717 | 30.890 | 48.586 | 82.790 | 162 | 18.97 | 5.06 |
| F | 1 | 1.817 | 27.860 | 46.975 | 81.910 | 134 | 15.86 | 4.21 |
| F | 1 | 1.315 | 36.984 | 55.752 | 87.515 | 323 | 32.83 | 9.63 |
| F | 1 | 1.937 | 29.911 | 48.091 | 82.539 | 154 | 18.01 | 4.82 |
| F | 1 | 1.305 | 37.665 | 56.181 | 87.833 | 335 | 33.66 | 9.94 |
| F | 1 | 1.932 | 29.558 | 48.049 | 82.527 | 154 | 17.93 | 4.81 |
| F | 1 | 1.925 | 30.704 | 48.627 | 82.851 | 164 | 19.05 | 5.12 |
| F | 1 | 1.741 | 28.883 | 48.479 | 82.816 | 163 | 18.76 | 5.09 |
| F | 1 | 1.934 | 30.558 | 48.405 | 82.713 | 159 | 18.62 | 4.99 |
| F | 1 | 1.689 | 35.022 | 51.867 | 84.747 | 225 | 25.32 | 6.95 |
| F | 1 | 2.077 | 19.475 | 42.843 | 79.655 | 64 | 7.86 | 2.03 |
| F | 1 | 2.185 | 21.980 | 43.419 | 79.940 | 72 | 8.98 | 2.31 |
| F | 1 | 2.214 | 21.448 | 43.118 | 79.781 | 68 | 8.40 | 2.15 |
| F | 1 | 2.217 | 24.255 | 44.284 | 80.393 | 86 | 10.65 | 2.74 |
| F | 1 | 1.809 | 28.906 | 47.675 | 82.307 | 147 | 17.21 | 4.60 |
| F | 1 | 1.709 | 32.344 | 49.380 | 83.235 | 176 | 20.51 | 5.49 |
| F | 1 | 1.683 | 31.893 | 49.595 | 83.401 | 181 | 20.92 | 5.65 |
| F | 1 | 1.807 | 28.910 | 47.619 | 82.275 | 146 | 17.10 | 4.56 |
| F | 1 | 1.904 | 30.070 | 48.826 | 83.008 | 169 | 19.44 | 5.27 |
| F | 1 | 1.780 | 29.035 | 48.250 | 82.672 | 159 | 18.32 | 4.95 |
| F | 1 | 1.652 | 33.447 | 50.951 | 84.237 | 209 | 23.55 | 6.46 |
| F | 1 | 1.908 | 29.530 | 48.554 | 82.853 | 164 | 18.91 | 5.12 |
| F | 1 | 1.904 | 29.381 | 48.519 | 82.839 | 164 | 18.84 | 5.11 |
| F | 1 | 1.654 | 33.169 | 50.753 | 84.116 | 205 | 23.16 | 6.34 |
| F | 1 | 1.781 | 28.816 | 48.121 | 82.599 | 156 | 18.07 | 4.88 |
| F | 1 | 1.908 | 29.320 | 48.570 | 82.871 | 165 | 18.94 | 5.14 |
| F | 1 | 1.961 | 30.096 | 47.854 | 82.377 | 148 | 17.56 | 4.66 |
| F | 1 | 1.329 | 36.118 | 54.872 | 86.887 | 301 | 31.13 | 9.02 |
| F | 1 | 1.956 | 29.345 | 47.589 | 82.242 | 144 | 17.04 | 4.53 |
| F | 1 | 1.316 | 37.383 | 55.770 | 87.510 | 323 | 32.87 | 9.63 |
| F | 1 | 1.965 | 28.855 | 47.310 | 82.085 | 139 | 16.50 | 4.38 |
| F | 1 | 1.949 | 24.457 | 44.870 | 80.724 | 97 | 11.78 | 3.06 |
| F | 1 | 1.959 | 29.262 | 47.516 | 82.199 | 143 | 16.90 | 4.49 |
| F | 1 | 1.758 | 27.468 | 47.445 | 82.202 | 144 | 16.76 | 4.49 |
| Na | 1 | 2.163 | 17.746 | 41.769 | 79.080 | 56 | 4.82 | 1.23 |
| Na | 1 | 2.185 | 16.855 | 41.480 | 78.930 | 50 | 4.36 | 1.11 |
| Na | 1 | 2.185 | 17.068 | 41.679 | 79.036 | 54 | 4.68 | 1.19 |
| Na | 1 | 2.214 | 18.498 | 41.920 | 79.154 | 59 | 5.07 | 1.29 |
| Si | 1 | 1.652 | 53.404 | 63.571 | 91.580 | 656 | 32.97 | 9.33 |
| Mn | 1 | 1.780 | 36.601 | 52.699 | 85.169 | 686 | 9.63 | 2.63 |
| Se | 1 | 1.689 | 24.714 | 46.815 | 81.913 | 563 | 3.89 | 1.05 |
| Pt | 1 | 1.904 | 18.290 | 44.166 | 80.457 | 923 | 1.06 | 0.29 |
| Pt | 1 | 1.904 | 18.275 | 44.154 | 80.451 | 921 | 1.06 | 0.29 |
| Pb | 1 | 2.309 | 7.321 | 39.397 | 77.870 | 104 | 0.11 | 0.03 |
| Pb | 1 | 2.336 | 7.333 | 39.411 | 77.877 | 106 | 0.12 | 0.03 |
| Pb | 1 | 2.254 | 7.383 | 39.454 | 77.900 | 114 | 0.13 | 0.03 |
| Pb | 1 | 2.344 | 6.886 | 39.327 | 77.835 | 92 | 0.10 | 0.03 |

### Limits

As a test, six supercells were drawn from the harmonic phonons' own distribution of displacements, with zero-point motion. This is the rms force that the harmonic constants miss in them, as a share of the whole, at the first of 100, 300 and 600 K where it passes 40%. The test's supercell is smaller than the phonons', and has harmonic constants of its own. A large share need not shift an element's mean frequency much.

| T (K) | All atoms of S72 | C | F | Na | Si | Mn | Se | Pt | Pb |
| --- | --- | --- | --- | --- | --- | --- | --- | --- | --- |
| 300 | 45% | 36% | 53% | 44% | 26% | 27% | 42% | 21% | 44% |

The motion is harmonic, so the peaks are symmetric. These values have no error bar of their own. With the force constants interpolated between the supercell's own wave vectors, S72 has imaginary modes down to 0.22i THz, which are left out of any sum that meets them. At q = (0, 1/8, 1/8) in the conventional cell's reciprocal axes, interpolation gives 0.22i THz, and a supercell that holds that wave vector gives 0.23 THz. So that mode is an artefact of the interpolation. The potential has no spins, so magnetic order, its heat capacity and its coupling to the lattice are left out. In S72 45% of the rms force at 300 K isn't harmonic, so its values at that temperature and above are rough. No separate long-range electric term is added to the phonons, so the splitting of longitudinal from transverse optical modes is missing at Γ and rough near it.
